# Simulated properties of SrCoCu3O4, polymorph S14

The nominal charges in SrCoCu3O4 are Sr +2, Co +3, Cu +1 and O -2. A structure search gave the polymorphs and their orderings their names. “The learned potential” is the interatomic potential of that search. Our DFT code, like VASP, is a plane-wave DFT code. r²SCAN+EpsX is a hybrid whose share of exact exchange is set by the crystal's calculated ε∞. These logs supplement a report on the compound, whose other calculations supply the inputs that aren't derived here.

S14, an ordered state, as partly relaxed in r²SCAN+rVV10 with no U, in fractional coordinates:
Cm; a 14.791, b 8.181, c 8.736, α 90.0, β 117.1, γ 90.0
Sr 2a 0.978 0.500 0.823
Sr 4b 0.524 0.250 0.186
Sr 2a 0.978 0.000 0.824
Co 2a 0.621 0.500 0.532
Co 4b 0.882 0.249 0.473
Co 2a 0.863 0.000 0.217
Cu 2a 0.766 0.500 0.886
Cu 4b 0.731 0.249 0.110
Cu 2a 0.748 0.500 0.377
Cu 4b 0.753 0.251 0.615
Cu 4b 0.621 0.751 0.773
Cu 2a 0.615 0.000 0.528
Cu 2a 0.767 0.000 0.890
Cu 2a 0.746 0.000 0.378
Cu 2a 0.877 0.500 0.225
O 2a 0.614 0.500 0.314
O 4b 0.888 0.250 0.688
O 4b 0.613 0.250 0.543
O 2a 0.887 0.500 0.454
O 4b 0.595 0.749 0.971
O 2a 0.903 0.000 0.033
O 4b 0.872 0.752 0.244
O 2a 0.627 0.000 0.754
O 2a 0.612 0.000 0.311
O 2a 0.886 0.000 0.456
O 2a 0.902 0.500 0.029
O 2a 0.626 0.500 0.755
Sr has 7 O at 2.40–2.87 Å; Co has 4 O at 1.84–2.07 Å; Cu has 2 or 4 O at 1.79–2.07 Å.
By those neighbours, the Sr polyhedra share edges with one another and form chains; the Co polyhedra share corners and edges with one another and form isolated groups and chains; the Cu polyhedra share corners and edges with one another and form chains. All the bonds between cations and anions together form a three-dimensional network.

A calculation below may use another cell or other axes, or relax the structure again.

## Magnetism of SrCoCu3O4, polymorph S14

These runs look for the magnetic ground state. They fix a Hubbard U, try several fillings of the open shells, and go on to compare spin orders where there are any to compare.

Starting structure, polymorph S14, from a relaxation in r²SCAN+rVV10 that didn't meet its tolerances
atoms  volume (Å³ an atom)
36     13.069

Our DFT code, linear response in r²SCAN+U, polymorph S14, in a first state, with U in = Co 4.0 eV, Cu 4.0 eV, cell repeated 1×1×1
Crystal: 36 atoms, lattice volume = 470.477 Å³
Co (atom 16 and its equivalents): n₀ = 7.2229, χ₀ = -0.0962 eV⁻¹, χ = -0.0650 eV⁻¹, U = 4.968 eV
Co (atom 17 and its equivalents): n₀ = 7.2141, χ₀ = -0.1356 eV⁻¹, χ = -0.0673 eV⁻¹, U = 6.479 eV
Co (atom 18 and its equivalents): n₀ = 7.2287, χ₀ = -0.1037 eV⁻¹, χ = -0.0686 eV⁻¹, U = 4.878 eV
Co (atom 19 and its equivalents): n₀ = 7.2145, χ₀ = -0.1362 eV⁻¹, χ = -0.0674 eV⁻¹, U = 6.479 eV
Cu (atom 20 and its equivalents): n₀ = 9.7094, χ₀ = -0.0871 eV⁻¹, χ = -0.0472 eV⁻¹, U = 9.581 eV
Cu (atom 21 and its equivalents): n₀ = 9.7097, χ₀ = -0.0828 eV⁻¹, χ = -0.0461 eV⁻¹, U = 9.538 eV
Cu (atom 22 and its equivalents): n₀ = 9.7102, χ₀ = -0.0782 eV⁻¹, χ = -0.0445 eV⁻¹, U = 9.657 eV
Cu (atom 23 and its equivalents): n₀ = 9.7127, χ₀ = -0.0800 eV⁻¹, χ = -0.0450 eV⁻¹, U = 9.626 eV
(the other sites' lines are left out, though they count in each element's mean)

Our DFT code, linear response in r²SCAN+U, polymorph S14, in the lowest state of an earlier search, with U in = Co 5.7 eV, Cu 7.94 eV, cell repeated 1×1×1
Crystal: 36 atoms, lattice volume = 470.477 Å³
Co (atom 16 and its equivalents): n₀ = 7.1926, χ₀ = -0.0722 eV⁻¹, χ = -0.0526 eV⁻¹, U = 5.141 eV
Co (atom 17 and its equivalents): n₀ = 7.1945, χ₀ = -0.0744 eV⁻¹, χ = -0.0535 eV⁻¹, U = 5.214 eV
Co (atom 18 and its equivalents): n₀ = 7.1884, χ₀ = -0.0751 eV⁻¹, χ = -0.0549 eV⁻¹, U = 4.857 eV
Co (atom 19 and its equivalents): n₀ = 7.1942, χ₀ = -0.0743 eV⁻¹, χ = -0.0535 eV⁻¹, U = 5.216 eV
Cu (atom 20 and its equivalents): n₀ = 9.7804, χ₀ = -0.0524 eV⁻¹, χ = -0.0345 eV⁻¹, U = 9.839 eV
Cu (atom 21 and its equivalents): n₀ = 9.7817, χ₀ = -0.0510 eV⁻¹, χ = -0.0338 eV⁻¹, U = 9.951 eV
Cu (atom 22 and its equivalents): n₀ = 9.7776, χ₀ = -0.0502 eV⁻¹, χ = -0.0333 eV⁻¹, U = 10.104 eV
Cu (atom 23 and its equivalents): n₀ = 9.7829, χ₀ = -0.0498 eV⁻¹, χ = -0.0331 eV⁻¹, U = 10.071 eV
(the other sites' lines are left out, though they count in each element's mean)

Our DFT code, linear response in r²SCAN+U, polymorph S14, in the lowest state of an earlier search, with U in = Co 5.11 eV, Cu 7.7 eV, cell repeated 1×1×1
Crystal: 36 atoms, lattice volume = 470.477 Å³
Co (atom 16 and its equivalents): n₀ = 7.2020, χ₀ = -0.0789 eV⁻¹, χ = -0.0564 eV⁻¹, U = 5.037 eV
Co (atom 17 and its equivalents): n₀ = 7.2031, χ₀ = -0.0813 eV⁻¹, χ = -0.0574 eV⁻¹, U = 5.114 eV
Co (atom 18 and its equivalents): n₀ = 7.2010, χ₀ = -0.0827 eV⁻¹, χ = -0.0593 eV⁻¹, U = 4.738 eV
Co (atom 19 and its equivalents): n₀ = 7.2035, χ₀ = -0.0813 eV⁻¹, χ = -0.0574 eV⁻¹, U = 5.109 eV
Cu (atom 20 and its equivalents): n₀ = 9.7762, χ₀ = -0.0541 eV⁻¹, χ = -0.0364 eV⁻¹, U = 8.904 eV
Cu (atom 21 and its equivalents): n₀ = 9.7777, χ₀ = -0.0527 eV⁻¹, χ = -0.0355 eV⁻¹, U = 9.123 eV
Cu (atom 22 and its equivalents): n₀ = 9.7743, χ₀ = -0.0516 eV⁻¹, χ = -0.0348 eV⁻¹, U = 9.334 eV
Cu (atom 23 and its equivalents): n₀ = 9.7789, χ₀ = -0.0514 eV⁻¹, χ = -0.0348 eV⁻¹, U = 9.207 eV
(the other sites' lines are left out, though they count in each element's mean)

Our DFT code, linear response in r²SCAN+U, polymorph S14, in the lowest state of the search below, with U in = Co 5.0 eV, Cu 7.09 eV, cell repeated 1×1×1
Crystal: 36 atoms, lattice volume = 470.477 Å³
Co (atom 16 and its equivalents): n₀ = 7.2043, χ₀ = -0.0803 eV⁻¹, χ = -0.0571 eV⁻¹, U = 5.057 eV
Co (atom 17 and its equivalents): n₀ = 7.2052, χ₀ = -0.0843 eV⁻¹, χ = -0.0582 eV⁻¹, U = 5.247 eV
Co (atom 18 and its equivalents): n₀ = 7.2038, χ₀ = -0.0846 eV⁻¹, χ = -0.0602 eV⁻¹, U = 4.753 eV
Co (atom 19 and its equivalents): n₀ = 7.2055, χ₀ = -0.0843 eV⁻¹, χ = -0.0582 eV⁻¹, U = 5.243 eV
Cu (atom 20 and its equivalents): n₀ = 9.7659, χ₀ = -0.0585 eV⁻¹, χ = -0.0387 eV⁻¹, U = 8.672 eV
Cu (atom 21 and its equivalents): n₀ = 9.7679, χ₀ = -0.0565 eV⁻¹, χ = -0.0376 eV⁻¹, U = 8.881 eV
Cu (atom 22 and its equivalents): n₀ = 9.7648, χ₀ = -0.0551 eV⁻¹, χ = -0.0366 eV⁻¹, U = 9.129 eV
Cu (atom 23 and its equivalents): n₀ = 9.7692, χ₀ = -0.0551 eV⁻¹, χ = -0.0368 eV⁻¹, U = 8.960 eV
(the other sites' lines are left out, though they count in each element's mean)



Occupation-matrix control in r²SCAN+U, polymorph S14, Co with 7 electrons: 12 of 12 starts converged (the shell has 10 high-spin fillings), and the lowest 10 are listed. Heights are counted from the state that the search began with, which lies below them all
start                            above lowest (eV an ion)  gap (eV)  moments (μB)
↑ z2 xz yz x2-y2 xy, ↓ z2 xy     0.0545                    0.08      O |m| 0.03 to 0.19 Co |m| 2.48 to 2.54 Cu |m| 0.02 to 0.70
↑ z2 xz yz x2-y2 xy, ↓ x2-y2 xy  0.0545                    0.08      O |m| 0.03 to 0.19 Co |m| 2.48 to 2.54 Cu |m| 0.02 to 0.70
↑ z2 xz yz x2-y2 xy, ↓ xz yz     0.1703                    0.06      O |m| 0.04 to 0.19 Co |m| 2.42 to 2.51 Cu |m| 0.02 to 0.70
↑ z2 xz yz x2-y2 xy, ↓ z2 xz     0.3042                    0.32      O |m| 0.06 to 0.18 Co |m| 2.51 to 2.56 Cu |m| 0.00 to 0.70
↑ z2 xz yz x2-y2 xy, ↓ xz x2-y2  0.3042                    0.32      O |m| 0.06 to 0.18 Co |m| 2.51 to 2.56 Cu |m| 0.00 to 0.70
↑ z2 xz yz x2-y2 xy, ↓ z2 yz     0.4161                    0.24      O |m| 0.04 to 0.20 Co |m| 2.46 to 2.55 Cu |m| 0.01 to 0.69
↑ z2 xz yz x2-y2 xy, ↓ yz x2-y2  0.4161                    0.24      O |m| 0.04 to 0.20 Co |m| 2.46 to 2.55 Cu |m| 0.01 to 0.69
↑ z2 xz yz xy, ↓ z2 xz xy        0.4259                    0.75      O |m| 0.00 to 0.18 Co |m| 0.96 to 0.99 Cu |m| 0.00 to 0.69
↑ z2 xz yz x2-y2 xy, ↓ xz xy     0.5097                    0.00      O |m| 0.01 to 0.21 Co |m| 2.36 to 2.51 Cu |m| 0.02 to 0.70
↑ z2 xz yz xy, ↓ xz yz xy        0.7236                    0.63      O |m| 0.01 to 0.18 Co |m| 0.87 to 0.98 Cu |m| 0.02 to 0.70

Occupation-matrix control in r²SCAN+U, polymorph S14, Cu with 10 electrons: 1 of 1 starts converged (the shell has 1 high-spin filling), and the lowest 1 are listed
start                                     above lowest (eV an ion)  gap (eV)  moments (μB)
↑ z2 xz yz x2-y2 xy, ↓ z2 xz yz x2-y2 xy  0.0000                    0.12      O |m| 0.01 to 0.18 Co |m| 2.44 to 2.50 Cu |m| 0.00 to 0.68

U-ramping in r²SCAN+U, polymorph S14
share of U  E (eV)         gap (eV)
0           -123421.42514  0.0
0.1         -123419.354    0.0
0.2         -123417.38178  0.0
0.4         -123413.6942   0.0
0.6         -123410.30874  0.0
0.8         -123407.19928  0.0
1           -123404.35905  0.084

The routes to the ground state at that U, polymorph S14. Each is named for its start, which the run is free to leave. The fillings tried have the nominal charge's count of electrons, or one within an electron of it. Where none of them beat the state that the search began with, an element's lowest filling is that state's
route                          E (eV)         gap (eV)  moments (μB)
lowest of all                  -123404.40306  0.122     O |m| 0.01 to 0.18 Co +2.44,+2.46,+2.50,+2.46 Cu |m| 0.00 to 0.68
each element's lowest filling  -123404.14177  0.14      O |m| 0.05 to 0.19 Co +2.47,+2.46,+2.54,+2.46 Cu |m| 0.02 to 0.70
Our code's search              -123404.38452  0.118     O |m| 0.01 to 0.18 Co +2.45,+2.46,+2.51,+2.46 Cu |m| 0.00 to 0.68
U-ramping                      -123404.35905  0.084     O |m| 0.01 to 0.16 Co +2.45,+2.46,+2.51,+2.46 Cu |m| 0.00 to 0.68

Unlike fillings after relaxation of the cell and atoms in r²SCAN+U+D4, polymorph S14. The spin orders are calculated on filling 2
state                      atoms  volume (Å³ an atom)  space group  E (eV)         gap (eV)  moments (μB)
filling 1 (stopped short)  36     13.388               Cm           -123408.78082  0.672     O |m| 0.04 to 0.19 Co +2.54,+2.55,+2.56,+2.55 Cu |m| 0.01 to 0.72
filling 2                  36     13.395               P1           -123409.13037  0.879     O |m| 0.03 to 0.19 Co +2.57,+2.57,+2.59,+2.58 Cu |m| 0.01 to 0.72
filling 3                  36     13.213               Cm           -123406.62638  1.245     O |m| 0.00 to 0.17 Co +0.96,+0.93,+0.98,+0.93 Cu |m| 0.00 to 0.71

The same in HSE06+D4, polymorph S14
state      E (eV)         gap (eV)  moments (μB)
filling 2  -123261.38562  1.397     O |m| 0.05 to 0.20 Co +2.53,+2.55,+2.56,+2.55 Cu |m| 0.03 to 0.71
filling 3  -123259.6016   1.297     O |m| 0.01 to 0.18 Co +0.94,+0.92,+0.94,+0.91 Cu |m| 0.00 to 0.70

The primitive cell to which the supercells and wavevectors below refer, and its spins, polymorph S14
a =  -0.0077  -8.1126  -0.0068  (Å; length 8.113)
b =  -6.8647   4.0493   0.2479  (Å; length 7.974)
c =   3.9653  -0.0027  -8.7951  (Å; length 9.648)
element  fractional position   moment (μB)
Co       0.9115 0.8298 0.4669  +2.57
Co       0.8311 0.1797 0.5296  +2.57
Co       0.0987 0.1967 0.7680  +2.59
Co       0.3469 0.1772 0.5292  +2.58
Cu       0.6355 0.7738 0.2252  +0.70
Cu       0.3961 0.7935 0.4572  +0.72
Cu       0.1385 0.7753 0.2261  +0.70
Cu       0.6148 0.2302 0.7739  +0.70

Collinear spin orders in r²SCAN+U, polymorph S14: the lowest 14 of 38, each against parallel spins in its own supercell (rows of the matrix on the primitive cell)
supercell    spins             above parallel (meV a primitive cell)  gap (eV)
100/010/002  uddudduuuudduddu  -337.446                               1.89
100/020/001  uudddduuudduuddu  -337.073                               1.87
100/010/001  uudduddu          -336.559                               1.90
100/010/002  duudduuduudduddu  -335.855                               1.92
100/010/001  udduuddu          -335.639                               1.89
100/011/002  uuddudduuddudduu  -331.983                               1.89
100/011/002  duddduuuddduuudu  -327.262                               1.90
100/010/001  ududddud          -289.485                               1.56
110/020/001  dddudduduuudduuu  -224.486                               1.74
100/010/001  uuuuuudd          -213.420                               1.58
100/011/002  dddududuuuududud  -203.673                               1.23
110/020/001  ddudduddudduuduu  -170.986                               1.36
110/020/001  uduuududdudddudu  -168.028                               1.48
100/010/001  uuduuduu          -166.708                               0.85

The order that is called the lowest from here on, polymorph S14
uddudduuuudduddu in 100/010/002

Heisenberg fit, E = −Σ J s·s′ over pairs of unit spins within 7.0 Å, polymorph S14: 38 orders, rms energy 193.244 meV, rms miss of an order that is left out 8.350 meV
pair   distance (Å)  pairs a cell  J (meV)         error (meV)
Co–Co  2.88–3.08     5             0.265           0.410
Co–Co  3.92–3.92     1             -9.793          1.422
Co–Co  4.19–4.20     1             -9.984          1.332
Co–Co  5.16–5.16     2             -0.444          0.667
Co–Co  6.37–6.44     4             0.171           0.411
Co–Co  6.61–6.63     2             not determined
Co–Co  6.86–6.89     2             not determined
Co–Cu  2.96–3.12     8             1.041           0.305
Co–Cu  4.04–4.08     4             -20.554         0.274
Co–Cu  4.88–5.06     8             -0.017          0.265
Co–Cu  5.08–5.16     6             0.102           0.339
Co–Cu  6.00–6.13     8             0.258           0.197
Co–Cu  6.43–6.62     8             0.130           0.295
Co–Cu  6.67–6.87     5             -0.395          0.275
Co–Cu  6.87–6.87     1             not determined
Cu–Cu  2.97–2.97     2             -0.893          0.648
Cu–Cu  3.20–3.20     1             -2.473          0.919
Cu–Cu  4.04–4.07     2             -33.544         0.577
Cu–Cu  4.75–4.77     2             0.415           0.657
Cu–Cu  5.21–5.21     2             -0.327          0.650
Cu–Cu  6.47–6.67     4             0.234           0.358
Cu–Cu  6.71–6.88     4             -0.160          0.325

Our DFT code, HSE06, polymorph S14, the lowest order, run in supercell 100/010/002
Crystal: 72 atoms, lattice volume = 964.429 Å³
Magnetization: 0.0000 μB (432.0000 up, 432.0000 down)
Absolute magnetization: 31.0245 μB (∫|ρ↑−ρ↓|, with the PAW one-centre terms)
E sigma→0 (E₀):  -246506.993308 eV

Our DFT code, HSE06, polymorph S14, a rival (uudduddu in 100/010/001), run in supercell 100/010/002
Crystal: 72 atoms, lattice volume = 964.429 Å³
Magnetization: 0.0000 μB (432.0000 up, 432.0000 down)
Absolute magnetization: 31.0219 μB (∫|ρ↑−ρ↓|, with the PAW one-centre terms)
E sigma→0 (E₀):  -246506.990615 eV

That rival above the lowest order, polymorph S14. It is the closest among the orders that fit one supercell with the lowest, kept their moments before the hybrid and differ from it in the fitted pairs' alignments. The hybrid's difference is rounded to a hundredth of a meV
functional  meV a primitive cell
r²SCAN+U    0.887
HSE06       1.350
other orders that lie below that rival in r²SCAN+U and weren't run in HSE06: 1, the nearest within 0.372 meV of the lowest

Classical Monte Carlo on the fitted couplings, without anisotropy, polymorph S14. Those that aren't determined keep the damped fit's own values. The order parameter m is the root of the spins' share in their strongest wavevector, and the other columns are the largest cell's. χ is from the net moment's mean square with nothing subtracted, so in a cell with a net moment it grows with the cell
T (K)  m, 512 spins  m, 1152 spins  m, 3840 spins  C (k_B a spin)  χ (μB/T a spin)  net moment / saturation  wavevector
11.5   0.628         0.645          0.640          1.02            0.0287           0.012                    0 0 0
15.2   0.582         0.603          0.610          1.12            0.0212           0.011                    0 0 0
20     0.534         0.564          0.563          1.02            0.0167           0.011                    0 0 0
25     0.503         0.482          0.511          1.15            0.0132           0.011                    0 0 0
33.2   0.403         0.394          0.394          1.11            0.00998          0.011                    0 0 0
44     0.373         0.308          0.215          1.12            0.00881          0.012                    0 0 0.167
54.5   0.351         0.280          0.182          1.05            0.00859          0.013                    0 0 0.167
72.3   0.328         0.244          0.149          0.87            0.0076           0.014                    0 0.1 0.5

Peaks in that Monte Carlo, polymorph S14
spins  peak of m's variance (K)  maximum of smoothed C (K)  its height (k_B a spin)
512    24.73                     15.2                       1.25
1152   29.85                     33.2                       1.26
3840   35.71                     30.9                       1.24
peak of m's variance for 8 sets of couplings drawn from the fit's errors, each cooled through half as many temperatures, 512 spins (K): 24.36, 31.32, 27.38, 16.28, 34.0, 33.66, 20.02, 25.94
their standard deviation (K): 6.36
m at the lowest temperature (2 K), from the smallest cell to the largest: 0.708, 0.710, 0.710
the largest cell's strongest wavevector at the 31 temperatures below the peak: 0 0 0 at 31
its highest m there: 0.710

The lowest order after its own relaxation in r²SCAN+U+D4, polymorph S14. A supercell has its own k-mesh, so this energy doesn't compare with the primitive cell's
state         atoms  volume (Å³ an atom)  space group  E (eV)         gap (eV)  moments (μB)
lowest order  72     13.36                P1           -246818.97048  1.826     O |m| 0.00 to 0.12 Co +2.54,-2.55,-2.55,+2.56,+2.54,+2.56,-2.55,-2.56 Cu |m| 0.00 to 0.69



Our DFT code, the lowest of the runs with spin–orbit coupling, polymorph S14. Fully relativistic potentials give this energy a zero of its own.
r²SCAN+U gives a shell that isn't half full too little orbital moment, in an f shell by several times, so its orbital and total moments here are unreliable
Magnetization: |M| = 0.0007 μB,  M = (+0.0003, +0.0001, +0.0006) μB
E sigma→0 (E₀):  -246724.600849 eV
--- Hubbard shell moments (per corrected site; Tr N in electrons; μ in μ_B) ---
  shell 0 (Co): Tr N=7.2030  μ_S=(+1.9318, +1.9323, -0.0001)  μ_L=(+0.0467, +0.0722, -0.0084)  μ=(+1.9785, +2.0045, -0.0085)
  shell 1 (Co): Tr N=7.2036  μ_S=(-1.9381, -1.9392, +0.0002)  μ_L=(-0.0428, -0.0742, +0.0138)  μ=(-1.9809, -2.0134, +0.0141)
  shell 2 (Co): Tr N=7.2120  μ_S=(-1.9214, -1.9222, +0.0003)  μ_L=(-0.0387, -0.0735, +0.0150)  μ=(-1.9601, -1.9958, +0.0153)
  shell 3 (Co): Tr N=7.2025  μ_S=(+1.9412, +1.9418, -0.0001)  μ_L=(+0.0481, +0.0759, -0.0099)  μ=(+1.9893, +2.0177, -0.0100)
  shell 4 (Cu): Tr N=9.7840  μ_S=(+0.0015, +0.0016, -0.0000)  μ_L=(-0.0001, +0.0002, +0.0000)  μ=(+0.0014, +0.0018, +0.0000)
  (the other shells' lines are left out)

Our DFT code, high-frequency dielectric tensor by linear response in HSE06, polymorph S14, and the hybrid's share of exact exchange
  4.337   -0.018   -0.296
 -0.018    5.664    0.041
 -0.296    0.041    4.893
3 / trace = 3 / 14.894 = 0.201
Our DFT code warned that the k-mesh looks too coarse for this response.

On the structure relaxed in r2SCAN+EpsX+D4, polymorph S14 (72 atoms, P1, 13.037 Å³ an atom). The gaps are between the points of a coarse k-mesh, and so are upper limits
method and order                E (eV)         gap (eV)  net moment (μB)  moments (μB)
r2SCAN+EpsX+D4, lowest order    -246788.66591  3.002     0.0              O |m| 0.00 to 0.12 Co +2.51,-2.52,-2.53,+2.53,+2.51,+2.52,-2.53,-2.52 Cu |m| 0.00 to 0.71
r2SCAN+EpsX+D4, parallel spins  -246787.9792   2.194     32.0             O |m| 0.05 to 0.20 Co +2.53,+2.53,+2.56,+2.54,+2.53,+2.53,+2.56,+2.54 Cu |m| 0.03 to 0.73
HSE06+D4, lowest order          -246524.0721   2.36      0.0              O |m| 0.00 to 0.13 Co +2.48,-2.49,-2.51,+2.50,+2.48,+2.50,-2.51,-2.50 Cu |m| 0.00 to 0.69

The lowest order's own cell after that relaxation, and its moments over 0.3 μB, polymorph S14
a =   6.7985  -4.0188  -0.2798  (Å; length 7.902)
b =   6.8047   4.0303  -0.2747  (Å; length 7.913)
c =  -1.1425  -4.0155  17.1895  (Å; length 17.689)
element  fractional position   moment (μB)
Co       0.8147 0.0883 0.2665  +2.51
Co       0.4150 0.1637 0.2347  -2.52
Co       0.7845 0.9012 0.1165  -2.53
Co       0.9337 0.6494 0.2346  +2.52
Cu       0.4752 0.3663 0.3871  -0.69
Cu       0.3338 0.6050 0.2718  -0.71
Cu       0.9765 0.8630 0.3865  +0.69
Cu       0.2701 0.3839 0.1130  +0.70
Co       0.3123 0.0900 0.7665  +2.51
Co       0.9121 0.1656 0.7341  +2.52
Co       0.2853 0.9002 0.6165  -2.53
Co       0.4309 0.6522 0.7351  -2.52
Cu       0.9765 0.3650 0.8870  +0.69
Cu       0.8321 0.6064 0.7718  -0.71
Cu       0.4781 0.8619 0.8865  -0.69
Cu       0.7703 0.3835 0.6130  +0.70

### Limits

An order is the lowest only among the collinear ones that were tried, and on the one state of the open shells that they started from. Any temperature is for classical spins with fitted couplings. For an open f shell that isn't half filled, those leave out the shell's large anisotropy, and the temperature is no prediction.

## Thermal expansion and heat capacity of polymorph S14

The phonons here are calculated in the learned interatomic potential that was used for the structure search.

A harmonic crystal doesn't expand. A real one does because its frequencies change with strain, so that straining it can lower the phonons' free energy at the cost of some elastic energy. Two routes are taken. The first expands to first order about the static structure, which gives every direction. The second finds the least of the free energy over several volumes, which also gives the bulk modulus against temperature, but it keeps the static shape of the cell at each volume. Neither includes the change of frequency that the phonons' own amplitudes bring.

### Polymorph S14

The structure (Cm, 36 atoms) was taken from DFT and relaxed again in the learned potential, since phonons need a structure at rest in the forces that are used. Its volume went from 13.069 to 13.211 Å³ per atom, a change of 1.1%, and the furthest that an atom moved within the cell was 0.517 Å. The conventional cell is then a = 13.637, b = 8.116 and c = 9.618 Å, with α = 90.0°, β = 116.7° and γ = 90.0°.

The force constants come from moving each of the 36 atoms of the primitive cell by ±0.02 Å along three axes, in a supercell of 3096 atoms whose shortest repeat is 36.6 Å. On a mesh of 8×8×6 wave vectors, which avoids Γ, the frequencies reach 19.88 THz and average 8.62 THz. The lowest is 0.24 THz, so none is imaginary.

The mesh's modes are spread as follows, per atom of the crystal. Each mode is divided among the elements by their shares of its kinetic energy.

| Frequency (THz) | All | O | Co | Cu | Sr |
| --- | --- | --- | --- | --- | --- |
| 0.00 to 0.66 | 0.0026 | 0.0004 | 0.0004 | 0.0012 | 0.0006 |
| 0.66 to 1.33 | 0.0203 | 0.0033 | 0.0029 | 0.0095 | 0.0046 |
| 1.33 to 1.99 | 0.0511 | 0.0080 | 0.0073 | 0.0236 | 0.0121 |
| 1.99 to 2.65 | 0.1613 | 0.0184 | 0.0220 | 0.0801 | 0.0409 |
| 2.65 to 3.31 | 0.2684 | 0.0186 | 0.0254 | 0.1799 | 0.0444 |
| 3.31 to 3.98 | 0.2863 | 0.0213 | 0.0295 | 0.1867 | 0.0488 |
| 3.98 to 4.64 | 0.2564 | 0.0190 | 0.0567 | 0.1291 | 0.0516 |
| 4.64 to 5.30 | 0.1947 | 0.0203 | 0.0416 | 0.0938 | 0.0391 |
| 5.30 to 5.96 | 0.1467 | 0.0163 | 0.0315 | 0.0638 | 0.0351 |
| 5.96 to 6.63 | 0.1063 | 0.0133 | 0.0233 | 0.0406 | 0.0291 |
| 6.63 to 7.29 | 0.1280 | 0.0312 | 0.0366 | 0.0496 | 0.0107 |
| 7.29 to 7.95 | 0.0723 | 0.0213 | 0.0277 | 0.0177 | 0.0056 |
| 7.95 to 8.61 | 0.0556 | 0.0442 | 0.0009 | 0.0094 | 0.0011 |
| 8.61 to 9.28 | 0.0590 | 0.0498 | 0.0012 | 0.0057 | 0.0023 |
| 9.28 to 9.94 | 0.0799 | 0.0702 | 0.0019 | 0.0040 | 0.0038 |
| 9.94 to 10.60 | 0.0366 | 0.0332 | 0.0008 | 0.0021 | 0.0006 |
| 10.60 to 11.26 | 0.0473 | 0.0426 | 0.0013 | 0.0029 | 0.0005 |
| 11.26 to 11.93 | 0.0570 | 0.0520 | 0.0011 | 0.0035 | 0.0004 |
| 11.93 to 12.59 | 0.0589 | 0.0528 | 0.0019 | 0.0039 | 0.0003 |
| 12.59 to 13.25 | 0.0762 | 0.0679 | 0.0047 | 0.0033 | 0.0004 |
| 13.25 to 13.92 | 0.0867 | 0.0780 | 0.0041 | 0.0041 | 0.0004 |
| 13.92 to 14.58 | 0.1056 | 0.0937 | 0.0045 | 0.0070 | 0.0003 |
| 14.58 to 15.24 | 0.1277 | 0.1157 | 0.0025 | 0.0093 | 0.0003 |
| 15.24 to 15.90 | 0.1024 | 0.0911 | 0.0011 | 0.0100 | 0.0002 |
| 15.90 to 16.57 | 0.0816 | 0.0761 | 0.0009 | 0.0044 | 0.0001 |
| 16.57 to 17.23 | 0.0875 | 0.0824 | 0.0009 | 0.0041 | 0.0001 |
| 17.23 to 17.89 | 0.0699 | 0.0576 | 0.0003 | 0.0119 | 0.0001 |
| 17.89 to 18.55 | 0.0595 | 0.0467 | 0.0002 | 0.0126 | 0.0000 |
| 18.55 to 19.22 | 0.0836 | 0.0642 | 0.0001 | 0.0193 | 0.0000 |
| 19.22 to 19.88 | 0.0305 | 0.0235 | 0.0001 | 0.0069 | 0.0000 |

#### Heat capacity and entropy

With x = hν/kT, a mode adds k·x²eˣ/(eˣ − 1)² to the heat capacity, k[x/(eˣ − 1) − ln(1 − e⁻ˣ)] to the entropy, and hν/2 + kT ln(1 − e⁻ˣ) to the free energy. These are averaged over the mesh, and given per atom. The mean square frequency is 103.62 THz², which corresponds to a Debye temperature of (h/k)·√(5⟨ν²⟩/3) = 631 K.

| T (K) | Free energy (meV) | Energy (meV) | Entropy (k) | Cv (k) | Cv (J/(g K)) |
| --- | --- | --- | --- | --- | --- |
| 0 | 53.45 | 53.45 | 0.0000 | 0.0000 | 0.0000 |
| 30 | 53.40 | 53.58 | 0.0700 | 0.2040 | 0.0380 |
| 40 | 53.31 | 53.84 | 0.1533 | 0.3879 | 0.0723 |
| 50 | 53.13 | 54.25 | 0.2603 | 0.5762 | 0.1075 |
| 75 | 52.24 | 55.95 | 0.5741 | 0.9810 | 0.1830 |
| 100 | 50.65 | 58.41 | 0.9007 | 1.2928 | 0.2411 |
| 125 | 48.37 | 61.48 | 1.2173 | 1.5464 | 0.2884 |
| 150 | 45.42 | 65.05 | 1.5187 | 1.7599 | 0.3283 |
| 200 | 37.66 | 73.39 | 2.0732 | 2.0917 | 0.3901 |
| 250 | 27.64 | 82.93 | 2.5663 | 2.3232 | 0.4333 |
| 300 | 15.62 | 93.30 | 3.0050 | 2.4839 | 0.4633 |
| 350 | 1.81 | 104.26 | 3.3969 | 2.5971 | 0.4844 |
| 400 | −13.60 | 115.64 | 3.7493 | 2.6784 | 0.4996 |
| 450 | −30.45 | 127.31 | 4.0684 | 2.7383 | 0.5108 |
| 500 | −48.62 | 139.21 | 4.3593 | 2.7834 | 0.5192 |
| 600 | −88.45 | 163.49 | 4.8727 | 2.8452 | 0.5307 |
| 700 | −132.39 | 188.19 | 5.3145 | 2.8842 | 0.5380 |
| 800 | −179.89 | 213.16 | 5.7014 | 2.9103 | 0.5428 |
| 900 | −230.53 | 238.32 | 6.0453 | 2.9286 | 0.5462 |
| 1000 | −283.98 | 263.62 | 6.3546 | 2.9418 | 0.5487 |

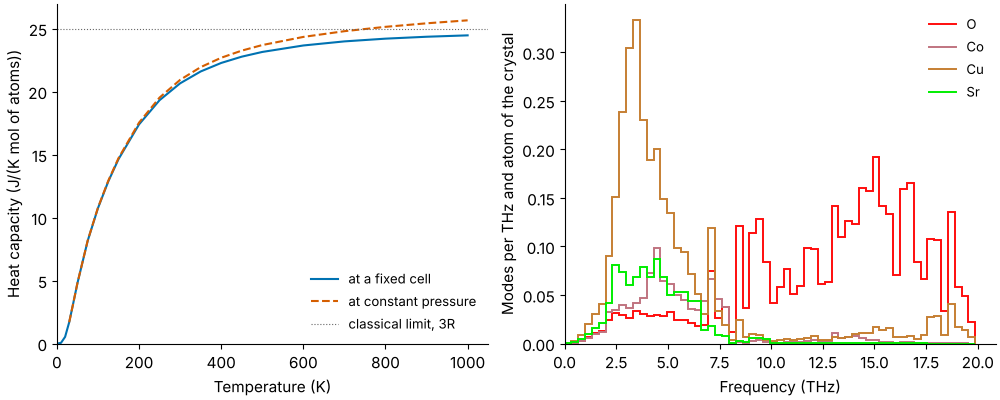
The lattice's heat capacity in S14 (left), and the density of the phonons from which it comes, divided among the elements by their shares of each mode's kinetic energy (right).

#### Stiffness

The cell was strained by ±0.6% in each of the six Voigt directions, with shears as engineering strains, and its atoms were relaxed each time. x, y and z are the Cartesian axes in which the conventional cell's unit vectors are a = (0.999, 0.000, −0.041), b = (0.000, 1.000, 0.000), c = (−0.412, 0.000, 0.911). Stresses are in GPa, and positive in tension.

| Strain | xx | yy | zz | yz | xz | xy | Energy (meV/atom) | Largest shift (Å) |
| --- | --- | --- | --- | --- | --- | --- | --- | --- |
| +xx | 0.904 | 0.428 | 0.595 | 0.000 | −0.003 | 0.000 | 0.225 | 0.018 |
| −xx | −0.946 | −0.440 | −0.625 | 0.000 | −0.004 | 0.000 | 0.233 | 0.018 |
| +yy | 0.423 | 0.951 | 0.462 | 0.000 | −0.035 | 0.000 | 0.239 | 0.005 |
| −yy | −0.445 | −1.013 | −0.487 | 0.000 | 0.035 | 0.000 | 0.249 | 0.005 |
| +zz | 0.594 | 0.469 | 0.795 | 0.000 | 0.012 | 0.000 | 0.197 | 0.011 |
| −zz | −0.627 | −0.481 | −0.813 | 0.000 | −0.016 | 0.000 | 0.201 | 0.011 |
| +yz | 0.000 | −0.001 | −0.001 | 0.265 | 0.001 | −0.037 | 0.066 | 0.009 |
| −yz | 0.000 | −0.001 | −0.001 | −0.265 | 0.001 | 0.037 | 0.067 | 0.009 |
| +xz | 0.000 | −0.036 | 0.012 | 0.000 | 0.170 | 0.000 | 0.041 | 0.011 |
| −xz | −0.004 | 0.035 | −0.015 | 0.000 | −0.168 | 0.000 | 0.043 | 0.011 |
| +xy | −0.002 | −0.001 | −0.001 | −0.037 | −0.001 | 0.153 | 0.038 | 0.008 |
| −xy | −0.002 | −0.001 | −0.001 | 0.037 | −0.001 | −0.153 | 0.038 | 0.008 |

Each column of the stiffness is the difference between two such stresses over 0.012. So C₁₁ = (0.904 − (−0.946))/0.012 = 154.2 GPa. Making the matrix symmetric and giving it the relaxed structure's symmetry changes no entry by more than 0.2 GPa.

| C (GPa) | xx | yy | zz | yz | xz | xy |
| --- | --- | --- | --- | --- | --- | --- |
| xx | 154.2 | 72.3 | 101.7 | 0.0 | 0.2 | 0.0 |
| yy | 72.3 | 163.7 | 79.2 | 0.0 | −5.9 | 0.0 |
| zz | 101.7 | 79.2 | 134.0 | 0.0 | 2.3 | 0.0 |
| yz | 0.0 | 0.0 | 0.0 | 44.1 | 0.0 | −6.2 |
| xz | 0.2 | −5.9 | 2.3 | 0.0 | 28.1 | 0.0 |
| xy | 0.0 | 0.0 | 0.0 | −6.2 | 0.0 | 25.5 |

Its least eigenvalue is 23.7 GPa, so it resists every strain. Its inverse is the compliance S, and one over the sum of S's upper left nine entries is the static bulk modulus under even pressure, 106.2 GPa.

#### Grüneisen parameters

The force constants were calculated again in each of the twelve strained cells. A mode with eigenvector e and angular frequency ω then has γᵢ = −⟨e|∂D/∂εᵢ|e⟩/(2ω²) = −∂ln ω/∂εᵢ, where D is the dynamical matrix, and its volume parameter is the mean of γ along x, y and z. The optical modes at Γ are these. Each tensor is given the relaxed structure's symmetry, since a supercell can have less. Modes within 0.005 THz share their mean. No separate long-range electric term is added to the phonons, so the splitting of longitudinal from transverse optical modes is missing at Γ and rough near it.

| Mode | THz | Mostly | γ xx | γ yy | γ zz | γ volume |
| --- | --- | --- | --- | --- | --- | --- |
| 4 | 2.22 | Co 46% | 13.69 | 9.19 | 1.71 | 8.20 |
| 5 | 2.48 | Cu 50% | −0.18 | −0.42 | −0.15 | −0.25 |
| 6 | 2.51 | Sr 48% | −0.02 | 1.00 | −0.78 | 0.07 |
| 7 | 2.64 | Cu 44% | 0.20 | 0.71 | −0.41 | 0.17 |
| 8 | 2.66 | Cu 48% | 1.51 | 0.87 | 0.83 | 1.07 |
| 9 | 2.77 | Cu 65% | 1.91 | −0.01 | 0.64 | 0.85 |
| 10 | 2.88 | Cu 84% | 0.27 | 2.45 | −0.26 | 0.82 |
| 11 | 2.92 | Cu 54% | 1.81 | 0.17 | −0.37 | 0.54 |
| 12 | 2.98 | Cu 73% | 1.24 | 0.08 | −0.74 | 0.19 |
| 13 | 2.99 | Cu 86% | 1.24 | 0.08 | −0.74 | 0.19 |
| 14 | 3.07 | Cu 82% | 0.63 | 0.70 | 0.39 | 0.57 |
| 15 | 3.14 | Cu 80% | 0.76 | 0.95 | 0.39 | 0.70 |
| 16 | 3.19 | Cu 51% | 1.71 | 1.97 | 0.36 | 1.35 |
| 17 | 3.27 | Cu 76% | 0.81 | −0.22 | −0.18 | 0.14 |
| 18 | 3.29 | Cu 68% | 0.65 | 1.18 | −0.04 | 0.60 |
| 19 | 3.35 | Cu 72% | 0.82 | −0.22 | −0.43 | 0.06 |
| 20 | 3.40 | Cu 61% | 1.16 | 0.76 | 0.41 | 0.78 |
| 21 | 3.41 | Cu 79% | 0.80 | 0.48 | 0.13 | 0.47 |
| 22 | 3.46 | Sr 39% | 0.12 | 2.78 | −0.05 | 0.95 |
| 23 | 3.51 | Cu 64% | 1.30 | 0.91 | −0.03 | 0.73 |
| 24 | 3.59 | Cu 58% | 1.84 | 0.60 | 0.44 | 0.96 |
| 25 | 3.59 | Cu 64% | 1.84 | 0.60 | 0.44 | 0.96 |
| 26 | 3.81 | Cu 41% | 0.87 | 1.54 | 1.20 | 1.20 |
| 27 | 3.82 | Cu 60% | 0.55 | 0.03 | 0.16 | 0.25 |
| 28 | 3.94 | Cu 57% | 1.16 | 2.35 | 0.40 | 1.31 |
| 29 | 3.96 | Cu 56% | 1.58 | 0.99 | 0.30 | 0.96 |
| 30 | 4.06 | Cu 75% | 1.28 | 0.82 | 0.61 | 0.90 |
| 31 | 4.21 | Cu 61% | 0.72 | 1.02 | 0.66 | 0.80 |
| 32 | 4.22 | Cu 60% | 0.65 | 1.37 | 0.32 | 0.78 |
| 33 | 4.26 | Cu 45% | 1.73 | 1.21 | 1.28 | 1.41 |
| 34 | 4.29 | Cu 45% | 1.51 | 1.05 | 0.50 | 1.02 |
| 35 | 4.38 | Cu 59% | 0.85 | 2.40 | 0.46 | 1.24 |
| 36 | 4.42 | Sr 40% | 1.40 | 1.59 | 1.19 | 1.40 |
| 37 | 4.46 | Sr 57% | 1.71 | 1.31 | 1.04 | 1.36 |
| 38 | 4.50 | Sr 37% | 0.55 | 0.85 | 0.40 | 0.60 |
| 39 | 4.54 | Cu 67% | 0.76 | 0.61 | 0.61 | 0.66 |
| 40 | 4.57 | Cu 71% | 0.89 | 0.91 | 0.41 | 0.74 |
| 41 | 5.00 | Co 36% | 1.69 | 2.18 | 0.86 | 1.57 |
| 42 | 5.10 | Cu 55% | 1.15 | 2.60 | 0.09 | 1.28 |
| 43 | 5.17 | Cu 43% | 1.31 | 1.05 | 1.02 | 1.13 |
| 44 | 5.35 | Cu 53% | 1.30 | 0.76 | 1.03 | 1.03 |
| 45 | 5.42 | Cu 53% | 0.33 | 1.41 | 0.20 | 0.64 |
| 46 | 5.45 | Cu 69% | 0.46 | 0.44 | 0.40 | 0.44 |
| 47 | 5.59 | Co 39% | 0.99 | 1.72 | 0.67 | 1.13 |
| 48 | 5.66 | Cu 45% | 0.80 | 0.78 | 0.48 | 0.68 |
| 49 | 5.77 | Cu 39% | 1.80 | 0.93 | 1.38 | 1.37 |
| 50 | 5.80 | Cu 57% | 0.34 | 1.26 | 0.46 | 0.68 |
| 51 | 5.81 | Sr 34% | 1.57 | 1.25 | 1.47 | 1.43 |
| 52 | 6.10 | Sr 42% | 0.93 | 2.57 | 1.21 | 1.57 |
| 53 | 6.29 | Sr 35% | 1.11 | 2.08 | 0.93 | 1.37 |
| 54 | 6.56 | Sr 37% | 1.81 | 0.45 | 1.42 | 1.23 |
| 55 | 6.79 | Co 50% | 0.52 | 0.37 | 1.08 | 0.65 |
| 56 | 6.94 | Cu 61% | 0.70 | 0.31 | 0.98 | 0.66 |
| 57 | 7.11 | O 49% | 0.51 | 3.34 | 0.31 | 1.39 |
| 58 | 7.27 | O 47% | 0.90 | 2.39 | 0.70 | 1.33 |
| 59 | 7.51 | Co 34% | 0.53 | 2.77 | 0.60 | 1.30 |
| 60 | 7.63 | Co 52% | 0.68 | 2.79 | 0.42 | 1.30 |
| 61 | 7.82 | Co 43% | 0.53 | 3.08 | 0.24 | 1.28 |
| 62 | 8.28 | O 61% | 0.92 | 2.63 | 0.92 | 1.49 |
| 63 | 8.37 | O 82% | 0.12 | 1.78 | 0.10 | 0.67 |
| 64 | 8.70 | O 75% | 0.87 | 3.00 | 1.05 | 1.64 |
| 65 | 9.23 | O 86% | 0.51 | 3.74 | 2.61 | 2.29 |
| 66 | 9.37 | O 89% | 1.06 | 3.04 | 2.05 | 2.05 |
| 67 | 9.44 | O 87% | 1.05 | 1.64 | 1.34 | 1.34 |
| 68 | 9.71 | O 91% | 0.86 | 2.16 | 1.92 | 1.65 |
| 69 | 10.50 | O 95% | 0.59 | 3.87 | 1.00 | 1.82 |
| 70 | 10.60 | O 92% | 0.64 | 5.19 | 0.83 | 2.22 |
| 71 | 10.81 | O 94% | 0.95 | 2.08 | 1.64 | 1.55 |
| 72 | 11.55 | O 92% | 0.89 | 1.63 | 1.13 | 1.21 |
| 73 | 12.11 | O 90% | 1.52 | 0.29 | 1.27 | 1.03 |
| 74 | 12.25 | O 85% | 0.28 | 5.71 | 0.63 | 2.21 |
| 75 | 12.43 | O 87% | 0.88 | 4.04 | 0.98 | 1.97 |
| 76 | 12.62 | O 94% | 1.77 | 0.11 | 1.18 | 1.02 |
| 77 | 12.77 | O 87% | 1.51 | −0.34 | 2.05 | 1.07 |
| 78 | 13.06 | O 87% | 1.90 | 0.88 | 1.51 | 1.43 |
| 79 | 13.12 | O 85% | 1.76 | 0.28 | 2.03 | 1.35 |
| 80 | 13.53 | O 95% | 1.20 | −0.08 | 1.62 | 0.91 |
| 81 | 13.90 | O 86% | 1.76 | 0.23 | 2.35 | 1.45 |
| 82 | 13.96 | O 89% | 2.06 | 1.23 | 1.18 | 1.49 |
| 83 | 14.20 | O 87% | 0.95 | 0.51 | 1.83 | 1.10 |
| 84 | 14.29 | O 91% | 0.71 | 3.24 | 0.72 | 1.56 |
| 85 | 14.49 | O 93% | 1.30 | 0.63 | 1.82 | 1.25 |
| 86 | 14.75 | O 83% | 1.22 | 0.47 | 1.57 | 1.08 |
| 87 | 14.96 | O 95% | 1.13 | 1.76 | 0.94 | 1.28 |
| 88 | 14.98 | O 95% | 0.62 | 3.48 | 0.56 | 1.55 |
| 89 | 15.08 | O 93% | 1.00 | 1.73 | 1.74 | 1.49 |
| 90 | 15.29 | O 91% | 1.42 | 0.64 | 1.18 | 1.08 |
| 91 | 15.44 | O 86% | 0.44 | 0.98 | 0.79 | 0.74 |
| 92 | 15.47 | O 90% | 1.69 | 0.41 | 1.43 | 1.18 |
| 93 | 15.52 | O 91% | 1.40 | 0.48 | 1.00 | 0.96 |
| 94 | 15.79 | O 88% | 1.51 | 0.12 | 1.21 | 0.95 |
| 95 | 16.24 | O 94% | 1.09 | 1.58 | 1.09 | 1.25 |
| 96 | 16.35 | O 95% | 1.34 | 0.10 | 0.66 | 0.70 |
| 97 | 16.66 | O 93% | 1.37 | 0.19 | 1.14 | 0.90 |
| 98 | 16.89 | O 95% | 1.46 | 0.36 | 1.01 | 0.94 |
| 99 | 16.91 | O 98% | 1.43 | 1.00 | 0.88 | 1.10 |
| 100 | 17.37 | O 89% | 1.40 | 0.36 | 1.24 | 1.00 |
| 101 | 17.49 | O 75% | 1.46 | 0.57 | 0.91 | 0.98 |
| 102 | 17.90 | O 86% | 1.36 | 0.46 | 1.03 | 0.95 |
| 103 | 17.90 | O 75% | 1.36 | 0.46 | 1.03 | 0.95 |
| 104 | 18.02 | O 76% | 1.40 | 0.43 | 0.75 | 0.86 |
| 105 | 18.84 | O 76% | 1.29 | 0.53 | 1.00 | 0.94 |
| 106 | 18.88 | O 77% | 1.45 | 0.47 | 1.01 | 0.98 |
| 107 | 19.08 | O 78% | 1.34 | 0.41 | 1.03 | 0.93 |
| 108 | 19.28 | O 78% | 1.26 | 0.48 | 1.07 | 0.94 |

Over the whole mesh, with the branches numbered by frequency at each wave vector:

| Branch | Range (THz) | Mean γ | Its standard deviation | Heat capacity at 300 K (k) | Mostly |
| --- | --- | --- | --- | --- | --- |
| 1 | 0.24 to 1.87 | −0.31 | 0.80 | 0.996 | Cu 45% |
| 2 | 0.30 to 1.98 | 0.57 | 0.79 | 0.995 | Cu 46% |
| 3 | 0.62 to 2.23 | 1.36 | 1.07 | 0.992 | Cu 47% |
| 4 | 1.85 to 2.35 | 1.99 | 1.79 | 0.990 | Cu 47% |
| 5 | 2.07 to 2.49 | 2.10 | 1.60 | 0.989 | Cu 50% |
| 6 | 2.22 to 2.54 | 1.13 | 0.93 | 0.988 | Cu 51% |
| 7 | 2.33 to 2.64 | 0.98 | 0.60 | 0.987 | Cu 49% |
| 8 | 2.41 to 2.73 | 0.94 | 0.57 | 0.986 | Cu 51% |
| 9 | 2.47 to 2.84 | 0.75 | 0.38 | 0.985 | Cu 56% |
| 10 | 2.58 to 2.90 | 0.74 | 0.40 | 0.984 | Cu 59% |
| 11 | 2.70 to 2.94 | 0.80 | 0.44 | 0.983 | Cu 61% |
| 12 | 2.78 to 2.98 | 0.55 | 0.27 | 0.982 | Cu 66% |
| 13 | 2.87 to 3.01 | 0.75 | 0.33 | 0.982 | Cu 66% |
| 14 | 2.92 to 3.08 | 0.66 | 0.27 | 0.981 | Cu 68% |
| 15 | 2.99 to 3.16 | 0.72 | 0.25 | 0.980 | Cu 69% |
| 16 | 3.06 to 3.23 | 0.73 | 0.28 | 0.979 | Cu 73% |
| 17 | 3.13 to 3.28 | 0.66 | 0.20 | 0.978 | Cu 74% |
| 18 | 3.19 to 3.34 | 0.71 | 0.20 | 0.977 | Cu 71% |
| 19 | 3.27 to 3.41 | 0.70 | 0.22 | 0.977 | Cu 73% |
| 20 | 3.31 to 3.48 | 0.74 | 0.21 | 0.976 | Cu 74% |
| 21 | 3.37 to 3.51 | 0.77 | 0.19 | 0.975 | Cu 72% |
| 22 | 3.42 to 3.62 | 0.74 | 0.22 | 0.974 | Cu 68% |
| 23 | 3.48 to 3.65 | 0.79 | 0.22 | 0.973 | Cu 66% |
| 24 | 3.55 to 3.71 | 0.78 | 0.19 | 0.973 | Cu 63% |
| 25 | 3.62 to 3.76 | 0.83 | 0.18 | 0.972 | Cu 65% |
| 26 | 3.67 to 3.81 | 0.93 | 0.20 | 0.971 | Cu 63% |
| 27 | 3.70 to 3.92 | 1.00 | 0.27 | 0.969 | Cu 57% |
| 28 | 3.80 to 4.00 | 1.09 | 0.19 | 0.968 | Cu 56% |
| 29 | 3.88 to 4.05 | 1.05 | 0.15 | 0.967 | Cu 55% |
| 30 | 3.97 to 4.16 | 1.05 | 0.20 | 0.966 | Cu 53% |
| 31 | 4.03 to 4.24 | 1.00 | 0.18 | 0.964 | Cu 50% |
| 32 | 4.16 to 4.28 | 1.08 | 0.20 | 0.963 | Cu 53% |
| 33 | 4.23 to 4.36 | 1.03 | 0.18 | 0.962 | Cu 53% |
| 34 | 4.30 to 4.45 | 1.09 | 0.21 | 0.960 | Cu 48% |
| 35 | 4.35 to 4.50 | 1.06 | 0.17 | 0.959 | Cu 49% |
| 36 | 4.39 to 4.55 | 1.06 | 0.15 | 0.958 | Cu 49% |
| 37 | 4.44 to 4.64 | 1.02 | 0.14 | 0.957 | Cu 47% |
| 38 | 4.46 to 4.78 | 1.04 | 0.16 | 0.955 | Cu 48% |
| 39 | 4.56 to 4.85 | 1.02 | 0.16 | 0.954 | Cu 48% |
| 40 | 4.61 to 4.91 | 0.93 | 0.22 | 0.953 | Cu 47% |
| 41 | 4.78 to 5.00 | 0.98 | 0.20 | 0.950 | Cu 49% |
| 42 | 4.91 to 5.10 | 1.03 | 0.16 | 0.949 | Cu 49% |
| 43 | 4.98 to 5.16 | 1.11 | 0.19 | 0.947 | Cu 48% |
| 44 | 5.07 to 5.32 | 1.02 | 0.22 | 0.945 | Cu 50% |
| 45 | 5.17 to 5.41 | 1.10 | 0.23 | 0.943 | Cu 47% |
| 46 | 5.28 to 5.54 | 1.10 | 0.22 | 0.940 | Cu 45% |
| 47 | 5.44 to 5.63 | 1.01 | 0.14 | 0.937 | Cu 41% |
| 48 | 5.56 to 5.73 | 1.03 | 0.12 | 0.935 | Cu 43% |
| 49 | 5.67 to 5.89 | 1.03 | 0.12 | 0.932 | Cu 45% |
| 50 | 5.81 to 6.00 | 1.09 | 0.11 | 0.929 | Cu 43% |
| 51 | 5.88 to 6.16 | 1.07 | 0.18 | 0.925 | Cu 42% |
| 52 | 6.11 to 6.36 | 1.25 | 0.21 | 0.922 | Cu 40% |
| 53 | 6.24 to 6.49 | 1.23 | 0.16 | 0.917 | Cu 37% |
| 54 | 6.32 to 6.81 | 1.15 | 0.15 | 0.912 | Cu 30% |
| 55 | 6.54 to 6.94 | 0.92 | 0.12 | 0.907 | Co 41% |
| 56 | 6.93 to 7.17 | 1.13 | 0.21 | 0.900 | Cu 47% |
| 57 | 7.00 to 7.21 | 1.17 | 0.16 | 0.899 | Cu 47% |
| 58 | 7.10 to 7.29 | 1.07 | 0.14 | 0.896 | O 37% |
| 59 | 7.19 to 7.52 | 1.13 | 0.12 | 0.892 | Cu 35% |
| 60 | 7.23 to 7.75 | 1.18 | 0.15 | 0.889 | Co 51% |
| 61 | 7.64 to 7.84 | 0.97 | 0.24 | 0.881 | O 42% |
| 62 | 8.24 to 8.40 | 1.08 | 0.15 | 0.864 | O 75% |
| 63 | 8.37 to 8.49 | 0.71 | 0.05 | 0.861 | O 84% |
| 64 | 8.70 to 9.09 | 1.49 | 0.12 | 0.847 | O 82% |
| 65 | 9.12 to 9.31 | 2.11 | 0.17 | 0.837 | O 86% |
| 66 | 9.16 to 9.55 | 1.77 | 0.16 | 0.832 | O 87% |
| 67 | 9.26 to 9.68 | 1.65 | 0.13 | 0.827 | O 87% |
| 68 | 9.56 to 9.91 | 1.95 | 0.09 | 0.819 | O 89% |
| 69 | 10.01 to 10.48 | 2.08 | 0.12 | 0.803 | O 91% |
| 70 | 10.45 to 10.91 | 1.95 | 0.27 | 0.789 | O 89% |
| 71 | 10.72 to 11.20 | 1.61 | 0.18 | 0.778 | O 90% |
| 72 | 11.21 to 11.84 | 1.45 | 0.16 | 0.759 | O 91% |
| 73 | 11.59 to 12.14 | 1.50 | 0.30 | 0.747 | O 91% |
| 74 | 11.70 to 12.35 | 1.35 | 0.21 | 0.741 | O 90% |
| 75 | 11.96 to 12.46 | 1.23 | 0.14 | 0.733 | O 90% |
| 76 | 12.51 to 12.93 | 1.36 | 0.07 | 0.717 | O 91% |
| 77 | 12.82 to 13.15 | 1.37 | 0.09 | 0.705 | O 88% |
| 78 | 13.03 to 13.41 | 1.37 | 0.08 | 0.699 | O 89% |
| 79 | 13.16 to 13.61 | 1.30 | 0.08 | 0.691 | O 90% |
| 80 | 13.41 to 13.73 | 1.30 | 0.10 | 0.684 | O 90% |
| 81 | 13.66 to 13.91 | 1.42 | 0.07 | 0.676 | O 90% |
| 82 | 13.85 to 14.19 | 1.31 | 0.08 | 0.668 | O 88% |
| 83 | 14.10 to 14.30 | 1.31 | 0.09 | 0.661 | O 87% |
| 84 | 14.22 to 14.51 | 1.32 | 0.11 | 0.656 | O 90% |
| 85 | 14.45 to 14.62 | 1.29 | 0.08 | 0.649 | O 91% |
| 86 | 14.55 to 14.88 | 1.19 | 0.09 | 0.643 | O 91% |
| 87 | 14.71 to 14.99 | 1.26 | 0.08 | 0.638 | O 92% |
| 88 | 14.85 to 15.08 | 1.24 | 0.08 | 0.633 | O 90% |
| 89 | 15.01 to 15.19 | 1.28 | 0.12 | 0.627 | O 90% |
| 90 | 15.17 to 15.35 | 1.36 | 0.12 | 0.623 | O 90% |
| 91 | 15.26 to 15.50 | 1.22 | 0.18 | 0.617 | O 90% |
| 92 | 15.46 to 15.71 | 0.88 | 0.14 | 0.610 | O 89% |
| 93 | 15.54 to 15.92 | 1.00 | 0.05 | 0.603 | O 87% |
| 94 | 15.79 to 16.05 | 1.01 | 0.06 | 0.597 | O 90% |
| 95 | 16.19 to 16.40 | 0.91 | 0.13 | 0.584 | O 94% |
| 96 | 16.34 to 16.64 | 0.94 | 0.09 | 0.578 | O 95% |
| 97 | 16.50 to 16.80 | 0.89 | 0.07 | 0.572 | O 95% |
| 98 | 16.66 to 16.94 | 1.02 | 0.08 | 0.565 | O 94% |
| 99 | 16.83 to 17.07 | 0.99 | 0.09 | 0.561 | O 95% |
| 100 | 17.12 to 17.53 | 0.93 | 0.03 | 0.547 | O 90% |
| 101 | 17.49 to 17.86 | 0.96 | 0.03 | 0.535 | O 79% |
| 102 | 17.64 to 18.05 | 1.00 | 0.03 | 0.529 | O 80% |
| 103 | 17.89 to 18.28 | 0.95 | 0.03 | 0.523 | O 78% |
| 104 | 18.03 to 18.69 | 0.90 | 0.03 | 0.512 | O 78% |
| 105 | 18.61 to 18.84 | 0.97 | 0.01 | 0.498 | O 76% |
| 106 | 18.74 to 18.87 | 0.95 | 0.02 | 0.495 | O 78% |
| 107 | 18.91 to 19.30 | 0.92 | 0.01 | 0.485 | O 77% |
| 108 | 19.26 to 19.88 | 0.91 | 0.02 | 0.471 | O 77% |

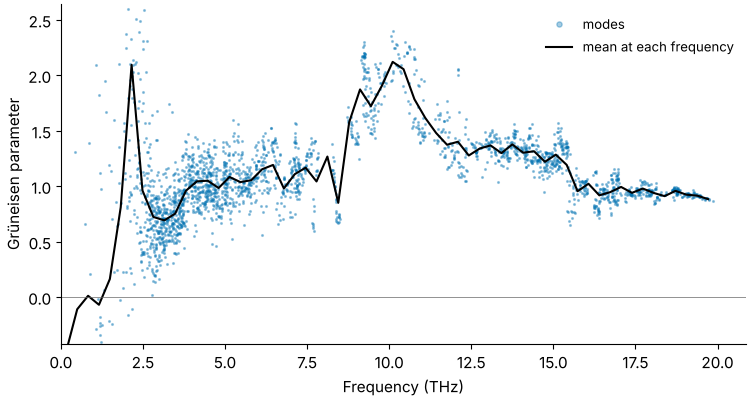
The volume Grüneisen parameters of 2,500 modes of S14 picked at random from the mesh, of which 36 lie outside the plot. A positive one softens as the crystal swells. Modes with a negative one hold 1.3% of the heat capacity at 300 K.

#### Expansion to first order

Warming at a fixed cell builds up a thermal pressure, positive in compression, whose slope with temperature is Σ c·γᵢ/V over the modes, where c is a mode's heat capacity. Letting the cell yield turns that into α = S·Σ c·γ/V. At 300 K, Cv = 2.4839 k per atom and V = 13.211 Å³ per atom, so Cv/V = 2.5958 MPa/K.

| Direction | γ, weighted by heat capacity | Thermal pressure's slope (MPa/K) | α (10⁻⁶/K) |
| --- | --- | --- | --- |
| xx | 1.154 | 2.995 | 17.84 |
| yy | 1.385 | 3.596 | 20.91 |
| zz | 0.710 | 1.843 | −12.51 |
| yz | 0.000 | 0.000 | 0.00 |
| xz | 0.177 | 0.460 | 21.62 |
| xy | 0.000 | 0.000 | 0.00 |

The first three add up to a volume coefficient of 26.2×10⁻⁶/K, and the shears are engineering strains. The tensor's principal values are −16.0, 20.9, 21.3×10⁻⁶/K. Zero-point motion alone swells the static cell by 0.70% in volume. The heat capacity at constant pressure adds T·V·α·C·α, which is 0.0332 k per atom at 300 K.

| T (K) | γ = αBV/Cv | α along a (10⁻⁶/K) | along b | along c | α volume | Volume over the static one (%) | Cp (J/(K mol of atoms)) |
| --- | --- | --- | --- | --- | --- | --- | --- |
| 30 | 0.828 | 3.14 | 2.13 | −4.51 | 1.66 | 0.699 | 1.696 |
| 40 | 0.867 | 5.49 | 3.85 | −7.56 | 3.31 | 0.702 | 3.227 |
| 50 | 0.890 | 7.50 | 5.56 | −10.09 | 5.05 | 0.706 | 4.795 |
| 75 | 0.936 | 10.78 | 9.36 | −14.08 | 9.04 | 0.723 | 8.173 |
| 100 | 0.975 | 12.46 | 12.37 | −15.84 | 12.41 | 0.750 | 10.784 |
| 125 | 1.006 | 13.48 | 14.69 | −16.47 | 15.31 | 0.785 | 12.915 |
| 150 | 1.028 | 14.24 | 16.44 | −16.57 | 17.81 | 0.827 | 14.716 |
| 200 | 1.054 | 15.41 | 18.74 | −16.24 | 21.70 | 0.926 | 17.533 |
| 250 | 1.067 | 16.28 | 20.09 | −15.82 | 24.39 | 1.042 | 19.524 |
| 300 | 1.074 | 16.92 | 20.91 | −15.48 | 26.24 | 1.168 | 20.928 |
| 350 | 1.078 | 17.38 | 21.45 | −15.22 | 27.54 | 1.303 | 21.937 |
| 400 | 1.080 | 17.72 | 21.82 | −15.04 | 28.47 | 1.443 | 22.682 |
| 450 | 1.082 | 17.98 | 22.08 | −14.90 | 29.15 | 1.587 | 23.248 |
| 500 | 1.083 | 18.18 | 22.26 | −14.79 | 29.66 | 1.734 | 23.690 |
| 600 | 1.084 | 18.45 | 22.52 | −14.65 | 30.36 | 2.035 | 24.336 |
| 700 | 1.085 | 18.62 | 22.67 | −14.55 | 30.80 | 2.341 | 24.790 |
| 800 | 1.086 | 18.74 | 22.77 | −14.49 | 31.09 | 2.650 | 25.136 |
| 900 | 1.086 | 18.82 | 22.84 | −14.45 | 31.30 | 2.962 | 25.415 |
| 1000 | 1.086 | 18.88 | 22.89 | −14.42 | 31.44 | 3.276 | 25.652 |

Under 30 K the mesh is too coarse for the few modes that count.

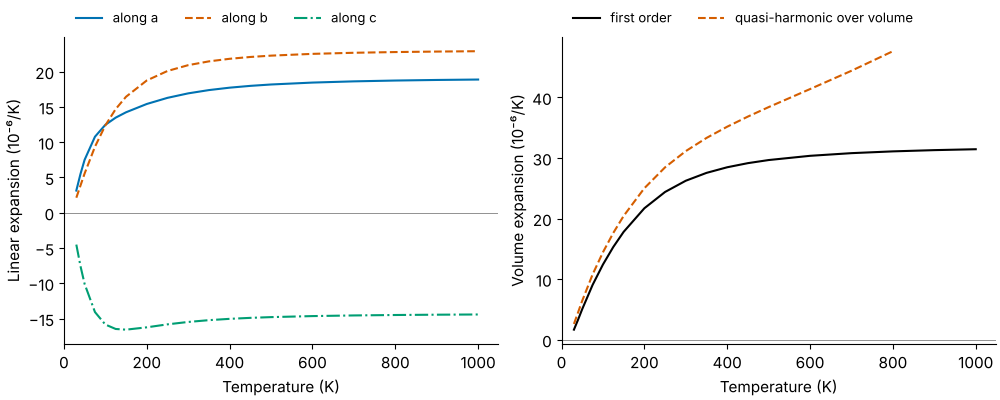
The coefficients of thermal expansion of S14, along the conventional cell's axes to first order (left) and of its volume (right). The quasi-harmonic curve ends where its least free energy leaves the volumes in the fit, or at 1,000 K.

#### The quasi-harmonic approximation over volume

At each of these volumes the cell's shape and the atoms were relaxed in the static potential, and the phonons were calculated again. Energies are in meV per atom, the static one being measured from the static minimum.

| Change (%) | Volume (Å³/atom) | Static energy | Static pressure (GPa) | Lowest mode (THz) | Mean (THz) | Phonons' free energy at 0 K | 300 K | 600 K | 900 K | In the fit |
| --- | --- | --- | --- | --- | --- | --- | --- | --- | --- | --- |
| −3.5 | 12.749 | 5.76 | 4.134 | 0.23 | 8.970 | 55.64 | 19.09 | −82.50 | −221.90 | yes |
| −2.0 | 12.947 | 1.83 | 2.259 | 0.23 | 8.819 | 54.71 | 17.70 | −84.84 | −225.27 | yes |
| −1.0 | 13.079 | 0.45 | 1.095 | 0.24 | 8.716 | 54.07 | 16.66 | −86.63 | −227.88 | yes |
| 0.0 | 13.211 | 0.00 | 0.000 | 0.24 | 8.616 | 53.45 | 15.62 | −88.45 | −230.53 | yes |
| 1.0 | 13.343 | 0.43 | −1.029 | 0.24 | 8.519 | 52.85 | 14.63 | −90.18 | −233.04 | yes |
| 2.0 | 13.475 | 1.68 | −1.995 | 0.24 | 8.425 | 52.26 | 13.59 | −92.01 | −235.72 | yes |
| 3.5 | 13.673 | 4.99 | −3.328 | 0.25 | 8.285 | 51.40 | 11.91 | −95.02 | −240.13 | yes |
| 5.0 | 13.872 | 9.85 | −4.512 | 0.65i | 8.150 | 50.56 | 10.26 | −97.76 | −243.92 | no |
| 7.0 | 14.136 | 18.11 | −5.171 | 0.24 | 8.129 | 50.43 | 9.56 | −99.35 | −246.51 | no |
| 9.5 | 14.466 | 25.97 | −4.654 | 0.23 | 8.228 | 51.04 | 10.63 | −97.47 | −243.76 | no |

Modes that are imaginary or under 0.1 THz are left out of the sums, and take their entropy with them. So the fit uses the longest run of volumes round the static one in which a real lowest mode keeps a third of its frequency, the share that is left out changes by under 0.05%, the cell relaxed, and the results lie on smooth curves.

The static energy is fitted by a third-order Birch–Murnaghan curve, which gives the calculated pressures within 0.01 GPa, and the phonons' free energy by a parabola, which misses it at 300 K by at most 0.041 meV per atom. Their sum F is least at the equilibrium volume. There B = V·∂²F/∂V², α = (∂s/∂V)/B with s the entropy, and Cp = Cv + T·V·B·α².

| T (K) | Volume (Å³/atom) | B (GPa) | α volume (10⁻⁶/K) | The same to first order | Cp (J/(K mol of atoms)) |
| --- | --- | --- | --- | --- | --- |
| 0 | 13.3038 | 103.6 | 0.0 | 0.0 | 0.000 |
| 50 | 13.3054 | 103.2 | 6.4 | 5.0 | 4.838 |
| 75 | 13.3082 | 102.7 | 10.8 | 9.0 | 8.227 |
| 100 | 13.3126 | 102.2 | 14.4 | 12.4 | 10.843 |
| 125 | 13.3179 | 101.5 | 17.6 | 15.3 | 12.978 |
| 150 | 13.3242 | 100.9 | 20.4 | 17.8 | 14.780 |
| 200 | 13.3394 | 99.4 | 25.0 | 21.7 | 17.594 |
| 250 | 13.3572 | 97.9 | 28.5 | 24.4 | 19.576 |
| 300 | 13.3773 | 96.3 | 31.1 | 26.2 | 20.973 |
| 350 | 13.3988 | 94.7 | 33.3 | 27.5 | 21.978 |
| 400 | 13.4217 | 93.0 | 35.2 | 28.5 | 22.723 |
| 450 | 13.4460 | 91.4 | 36.8 | 29.1 | 23.295 |
| 500 | 13.4714 | 89.7 | 38.4 | 29.7 | 23.750 |
| 600 | 13.5251 | 86.2 | 41.4 | 30.4 | 24.440 |
| 700 | 13.5833 | 82.6 | 44.4 | 30.8 | 24.969 |
| 800 | 13.6460 | 79.0 | 47.6 | 31.1 | 25.425 |

By 900 K the least free energy has left the volumes in the fit, and no value is given.

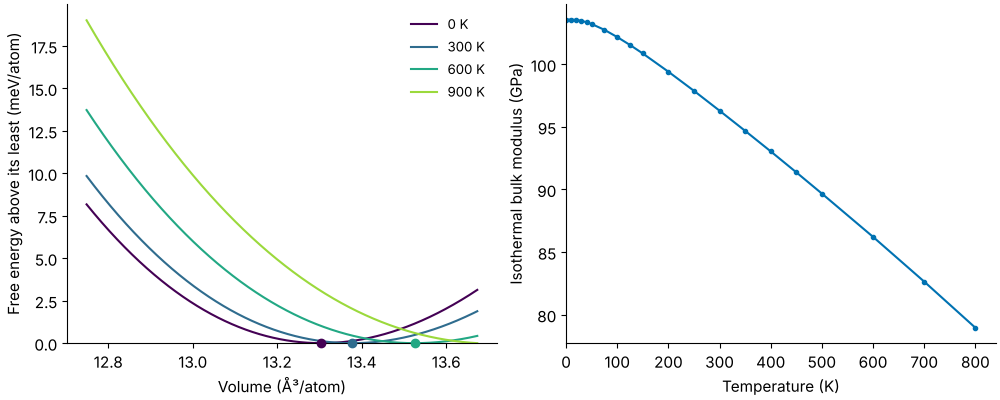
The fitted quasi-harmonic free energy of S14 against volume, each curve measured from its own lowest value, with a dot on each minimum that lies inside the range (left). The bulk modulus is the curvature at the minimum (right).

#### Error bars

The first-order calculation was repeated with a supercell of 1440 atoms, a mesh of 6×6×4 and strains of ±1.0%. Its lowest mode is 0.34 THz. At 300 K the two runs give the following.

| Run | α along a (10⁻⁶/K) | along b | along c | α volume | γ = αBV/Cv | Static B (GPa) | Cp (J/(K mol of atoms)) | Entropy (J/(K mol of atoms)) |
| --- | --- | --- | --- | --- | --- | --- | --- | --- |
| Main | 16.92 | 20.91 | −15.48 | 26.24 | 1.07 | 106.19 | 20.93 | 24.98 |
| Repeated | 16.42 | 20.83 | −15.28 | 26.07 | 1.07 | 106.21 | 20.92 | 24.99 |

The fit over volume was repeated without an outer volume.

| Fit | B (GPa) | α volume (10⁻⁶/K) |
| --- | --- | --- |
| All volumes | 96.29 | 31.13 |
| Without the smallest | 97.00 | 30.88 |
| Without the largest | 97.20 | 30.26 |

| Value | Source | Arithmetic | Change |
| --- | --- | --- | --- |
| Volume expansion, first order (10⁻⁶/K) | supercell, mesh and strain | 26.07 − 26.24 | −0.17 |
| Volume expansion, first order (10⁻⁶/K) | the two theories | 31.13 − 26.24 | 4.89 |
| Volume expansion, quasi-harmonic over volume (10⁻⁶/K) | the two theories | 26.24 − 31.13 | −4.89 |
| Volume expansion, quasi-harmonic over volume (10⁻⁶/K) | the fit's range | 30.26 − 31.13 | −0.87 |
| Grüneisen parameter, αBV/Cv | supercell, mesh and strain | 1.07 − 1.07 | 0.00 |
| Grüneisen parameter, αBV/Cv | the two theories | 4.89 × 0.0409, which is BV/Cv in 10⁶ K | 0.20 |
| Cp (J/(K mol of atoms)) | supercell, mesh and strain | 20.92 − 20.93 | −0.01 |
| Cp (J/(K mol of atoms)) | the expansion's bar | 2 × 4.89/58.19 × 0.28, which is Cp − Cv; 58.19 is the sum of the principal expansions without their signs | 0.05 |
| Vibrational entropy (J/(K mol of atoms)) | supercell, mesh and strain | 24.99 − 24.98 | 0.01 |
| Static bulk modulus (GPa) | supercell, mesh and strain | 106.21 − 106.19 | 0.02 |
| Bulk modulus, quasi-harmonic over volume (GPa) | the fit's range | 97.20 − 96.29 | 0.91 |

A value's bar is the root of the sum of the squares of its changes, and at least one in the last place that is printed.

### The polymorph's values

| At 300 K | Value | Error bar | The bar covers |
| --- | --- | --- | --- |
| Volume expansion, first order (10⁻⁶/K) | 26.2 | ±4.9 | supercell, mesh and strain; the two theories |
| Volume expansion, quasi-harmonic over volume (10⁻⁶/K) | 31.1 | ±5.0 | the two theories; the fit's range |
| Grüneisen parameter, αBV/Cv | 1.07 | ±0.20 | supercell, mesh and strain; the two theories |
| Cp (J/(K mol of atoms)) | 20.93 | ±0.05 | supercell, mesh and strain; the expansion's bar |
| Vibrational entropy (J/(K mol of atoms)) | 24.98 | ±0.01 | supercell, mesh and strain |
| Static bulk modulus (GPa) | 106.2 | ±0.1 | supercell, mesh and strain |
| Bulk modulus, quasi-harmonic over volume (GPa) | 96.3 | ±0.9 | the fit's range |
| Cp (J/(g K)) | 0.469 | ±0.001 | supercell, mesh and strain; the expansion's bar |
| Debye temperature of the hot limit, from the mean square frequency (K) | 631 | not calculated | nothing |

The linear expansion of S14 at 300 K, to first order and in 10⁻⁶/K, is:

| Run | Along a | Along b | Along c | Least principal value | Middle | Greatest |
| --- | --- | --- | --- | --- | --- | --- |
| Main | 16.9 | 20.9 | −15.5 | −16.0 | 20.9 | 21.3 |
| Repeated with other settings | 16.4 | 20.8 | −15.3 | −15.7 | 20.8 | 20.9 |

As a test, six supercells were drawn from the harmonic phonons' own distribution of displacements, with zero-point motion. This is the rms force that the harmonic constants miss in them, as a share of the whole, at the first of 100, 300 and 600 K where it passes 40%. The test's supercell is smaller than the phonons', and has harmonic constants of its own. A large share need not shift an element's mean frequency much.

| T (K) | All atoms of S14 | O | Co | Cu | Sr |
| --- | --- | --- | --- | --- | --- |
| 600 | 34% | 35% | 43% | 31% | 32% |

No bar covers anharmonicity beyond the quasi-harmonic level or the functional's error. For these phonons DFT's structure of S14 was relaxed afresh in the learned potential, which changed it by 1.1% in volume and up to 0.52 Å in an atom's place. The phonons are those of the result, which can differ from the search's structure too. The potential has no spins, so magnetic order, its heat capacity and its coupling to the lattice are left out. For Co in S14 43% of the rms force isn't harmonic at 600 K, so that element's motion is rough from there. No separate long-range electric term is added to the phonons, so the splitting of longitudinal from transverse optical modes is missing at Γ and rough near it. Values above room temperature assume that the phase survives. The electrons' heat capacity is left out.

## Thermal conductivity of the lattice of polymorph S14

The phonons here are calculated in the learned interatomic potential that was used for the structure search.

Phonons carry heat in two ways. Each mode travels as a particle until it is scattered, which gives κ = Σ c·v·v·τ/V from its heat capacity c, group velocity v and lifetime τ. Where branches lie closer together than their widths, heat also passes between them like a wave. That second part, the coherence, comes from the terms of the Green–Kubo formula that join two different branches at one wave vector, each weighted by a Lorentzian of their difference in frequency with the sum of their widths. It is negligible in simple crystals, but its share grows with temperature, and it can dominate in large or soft cells. Both need the modes' widths, and so the cubic part of the energy.

### Polymorph S14

The structure (36 atoms in the primitive cell) is at rest in the potential, and its harmonic constants come from a supercell of 3096 atoms.

#### How anharmonic it is

Six supercells were drawn at each temperature from the harmonic phonons' own distribution of displacements, with zero-point motion and without modes under 0.3 THz. The measure is the rms of the force that the harmonic constants miss, over the rms of the whole force. The test's supercell is smaller than the phonons', and has harmonic constants of its own. Perturbation theory is taken here to be rough where that passes 0.4.

| T (K) | All atoms | O | Co | Cu | Sr |
| --- | --- | --- | --- | --- | --- |
| 100 | 0.200 | 0.196 | 0.288 | 0.185 | 0.203 |
| 300 | 0.258 | 0.263 | 0.348 | 0.224 | 0.229 |
| 600 | 0.345 | 0.349 | 0.428 | 0.313 | 0.316 |

#### Third-order force constants

Each atom of the primitive cell was moved by ±0.03 Å along each axis, together with each atom within 5.33 Å of it, in a supercell of 144 atoms. That took 64,800 supercells. From the force F on a third atom, Φ = −[F(+,+) − F(+,−) − F(−,+) + F(−,−)]/(4h²), where h is the step. The constants were kept for the 45,240 ordered sets of three atoms, the first in the primitive cell, that all lie within that range of one another. They should not depend on the order of the three, and averaging over the orders changed them by 0.83%. They should also sum to zero over any one atom, since moving the whole crystal costs nothing. The cut-off breaks that rule slightly, and restoring it changed them by 0.78%.

#### Widths

A mode decays into two others, or merges with one, at a rate given by the golden rule, and its width is that rate over 2π. The sum runs over a mesh of 150 wave vectors, of which 48 are distinct, with tetrahedra for the conservation of energy. Natural isotopes add a width that doesn't depend on temperature. Widths here are full widths in THz, and a lifetime is τ = 1/(2π × width). These are the optical modes at Γ. The rule fails for a mode that is wider than its frequency, and overstates the isotopes' width in a flat branch. No separate long-range electric term is added to the phonons, so the splitting of longitudinal from transverse optical modes is missing at Γ and rough near it.

| Mode | THz | Width at 100 K | 300 K | 600 K | From isotopes | Lifetime at 300 K (ps) |
| --- | --- | --- | --- | --- | --- | --- |
| 4 | 2.22 | 0.2835 | 1.0553 | 2.1657 | 0.0002 | 0.151 |
| 5 | 2.48 | 0.0142 | 0.0573 | 0.1196 | 0.0002 | 2.77 |
| 6 | 2.51 | 0.0119 | 0.0501 | 0.1052 | 0.0004 | 3.15 |
| 7 | 2.64 | 0.0078 | 0.0379 | 0.0818 | 0.0003 | 4.17 |
| 8 | 2.66 | 0.0094 | 0.0388 | 0.0818 | 0.0004 | 4.06 |
| 9 | 2.77 | 0.0115 | 0.0462 | 0.0965 | 0.0006 | 3.40 |
| 10 | 2.88 | 0.0090 | 0.0390 | 0.0822 | 0.0014 | 3.94 |
| 11 | 2.92 | 0.0130 | 0.0543 | 0.1145 | 0.0008 | 2.88 |
| 12 | 2.98 | 0.0089 | 0.0418 | 0.0899 | 0.0007 | 3.74 |
| 13 | 2.99 | 0.0088 | 0.0368 | 0.0769 | 0.0014 | 4.16 |
| 14 | 3.07 | 0.0047 | 0.0215 | 0.0462 | 0.0014 | 6.94 |
| 15 | 3.14 | 0.0080 | 0.0351 | 0.0750 | 0.0022 | 4.27 |
| 16 | 3.19 | 0.0174 | 0.0742 | 0.1557 | 0.0013 | 2.11 |
| 17 | 3.27 | 0.0061 | 0.0293 | 0.0636 | 0.0015 | 5.17 |
| 18 | 3.29 | 0.0070 | 0.0305 | 0.0644 | 0.0014 | 4.98 |
| 19 | 3.35 | 0.0063 | 0.0268 | 0.0567 | 0.0012 | 5.69 |
| 20 | 3.40 | 0.0077 | 0.0330 | 0.0703 | 0.0010 | 4.67 |
| 21 | 3.41 | 0.0059 | 0.0268 | 0.0572 | 0.0014 | 5.64 |
| 22 | 3.46 | 0.0342 | 0.1387 | 0.2892 | 0.0016 | 1.13 |
| 23 | 3.51 | 0.0098 | 0.0463 | 0.1000 | 0.0010 | 3.37 |
| 24 | 3.59 | 0.0074 | 0.0343 | 0.0732 | 0.0017 | 4.42 |
| 25 | 3.59 | 0.0175 | 0.0689 | 0.1442 | 0.0012 | 2.27 |
| 26 | 3.81 | 0.0138 | 0.0719 | 0.1574 | 0.0005 | 2.20 |
| 27 | 3.82 | 0.0071 | 0.0321 | 0.0691 | 0.0008 | 4.84 |
| 28 | 3.94 | 0.0294 | 0.1137 | 0.2370 | 0.0010 | 1.39 |
| 29 | 3.96 | 0.0183 | 0.0759 | 0.1601 | 0.0009 | 2.07 |
| 30 | 4.06 | 0.0075 | 0.0329 | 0.0701 | 0.0016 | 4.61 |
| 31 | 4.21 | 0.0094 | 0.0386 | 0.0817 | 0.0012 | 4.00 |
| 32 | 4.22 | 0.0162 | 0.0701 | 0.1484 | 0.0018 | 2.21 |
| 33 | 4.26 | 0.0260 | 0.1049 | 0.2215 | 0.0005 | 1.51 |
| 34 | 4.29 | 0.0265 | 0.1007 | 0.2102 | 0.0011 | 1.56 |
| 35 | 4.38 | 0.0369 | 0.1393 | 0.2901 | 0.0012 | 1.13 |
| 36 | 4.42 | 0.0175 | 0.0766 | 0.1646 | 0.0006 | 2.06 |
| 37 | 4.46 | 0.0518 | 0.1679 | 0.3451 | 0.0017 | 0.938 |
| 38 | 4.50 | 0.0097 | 0.0381 | 0.0797 | 0.0012 | 4.05 |
| 39 | 4.54 | 0.1158 | 0.3468 | 0.6993 | 0.0012 | 0.457 |
| 40 | 4.57 | 0.0448 | 0.1386 | 0.2819 | 0.0027 | 1.13 |
| 41 | 5.00 | 0.0727 | 0.2545 | 0.5220 | 0.0009 | 0.623 |
| 42 | 5.10 | 0.1745 | 0.5440 | 1.1019 | 0.0009 | 0.292 |
| 43 | 5.17 | 0.1259 | 0.3653 | 0.7324 | 0.0005 | 0.435 |
| 44 | 5.35 | 0.0539 | 0.1588 | 0.3202 | 0.0010 | 0.996 |
| 45 | 5.42 | 0.0317 | 0.1148 | 0.2382 | 0.0011 | 1.37 |
| 46 | 5.45 | 0.0148 | 0.0508 | 0.1053 | 0.0018 | 3.03 |
| 47 | 5.59 | 0.0736 | 0.2324 | 0.4724 | 0.0013 | 0.681 |
| 48 | 5.66 | 0.0377 | 0.1234 | 0.2536 | 0.0012 | 1.28 |
| 49 | 5.77 | 0.0881 | 0.2588 | 0.5215 | 0.0019 | 0.610 |
| 50 | 5.80 | 0.0216 | 0.0879 | 0.1869 | 0.0012 | 1.79 |
| 51 | 5.81 | 0.0765 | 0.2275 | 0.4591 | 0.0009 | 0.697 |
| 52 | 6.10 | 0.0358 | 0.1290 | 0.2682 | 0.0012 | 1.22 |
| 53 | 6.29 | 0.0638 | 0.1951 | 0.3957 | 0.0004 | 0.814 |
| 54 | 6.56 | 0.0411 | 0.1326 | 0.2716 | 0.0014 | 1.19 |
| 55 | 6.79 | 0.0482 | 0.1617 | 0.3341 | 0.0010 | 0.978 |
| 56 | 6.94 | 0.0436 | 0.1467 | 0.3025 | 0.0007 | 1.08 |
| 57 | 7.11 | 0.2119 | 0.6824 | 1.4037 | 0.0144 | 0.228 |
| 58 | 7.27 | 0.1466 | 0.4421 | 0.8977 | 0.0054 | 0.356 |
| 59 | 7.51 | 0.1024 | 0.3316 | 0.6859 | 0.0007 | 0.479 |
| 60 | 7.63 | 0.0887 | 0.2834 | 0.5847 | 0.0009 | 0.560 |
| 61 | 7.82 | 0.0823 | 0.2680 | 0.5532 | 0.0022 | 0.589 |
| 62 | 8.28 | 0.1776 | 0.6015 | 1.2497 | 0.0035 | 0.263 |
| 63 | 8.37 | 0.0811 | 0.2642 | 0.5511 | 0.0210 | 0.558 |
| 64 | 8.70 | 0.1344 | 0.4733 | 0.9952 | 0.0006 | 0.336 |
| 65 | 9.23 | 0.1237 | 0.4368 | 0.9076 | 0.0164 | 0.351 |
| 66 | 9.37 | 0.1232 | 0.4138 | 0.8572 | 0.0034 | 0.381 |
| 67 | 9.44 | 0.1080 | 0.4012 | 0.8438 | 0.0013 | 0.395 |
| 68 | 9.71 | 0.1031 | 0.3583 | 0.7607 | 0.0025 | 0.441 |
| 69 | 10.50 | 0.2636 | 0.8062 | 1.6457 | 0.0017 | 0.197 |
| 70 | 10.60 | 0.3187 | 0.9033 | 1.8168 | 0.0015 | 0.176 |
| 71 | 10.81 | 0.1784 | 0.5341 | 1.0846 | 0.0009 | 0.298 |
| 72 | 11.55 | 0.3055 | 0.8462 | 1.6991 | 0.0013 | 0.188 |
| 73 | 12.11 | 0.1743 | 0.5537 | 1.1333 | 0.0018 | 0.287 |
| 74 | 12.25 | 0.3101 | 0.8630 | 1.7281 | 0.0008 | 0.184 |
| 75 | 12.43 | 0.3167 | 0.9208 | 1.8588 | 0.0039 | 0.172 |
| 76 | 12.62 | 0.1119 | 0.3346 | 0.6792 | 0.0022 | 0.473 |
| 77 | 12.77 | 0.1333 | 0.3574 | 0.7140 | 0.0011 | 0.444 |
| 78 | 13.06 | 0.1397 | 0.3914 | 0.7851 | 0.0039 | 0.403 |
| 79 | 13.12 | 0.1337 | 0.4068 | 0.8271 | 0.0013 | 0.390 |
| 80 | 13.53 | 0.1815 | 0.4491 | 0.8834 | 0.0028 | 0.352 |
| 81 | 13.90 | 0.1572 | 0.3929 | 0.7746 | 0.0005 | 0.405 |
| 82 | 13.96 | 0.1880 | 0.4567 | 0.8942 | 0.0020 | 0.347 |
| 83 | 14.20 | 0.1300 | 0.3322 | 0.6583 | 0.0049 | 0.472 |
| 84 | 14.29 | 0.2953 | 0.7035 | 1.3738 | 0.0008 | 0.226 |
| 85 | 14.49 | 0.1526 | 0.3751 | 0.7385 | 0.0029 | 0.421 |
| 86 | 14.75 | 0.1257 | 0.2835 | 0.5481 | 0.0039 | 0.554 |
| 87 | 14.96 | 0.2430 | 0.5587 | 1.0860 | 0.0026 | 0.284 |
| 88 | 14.98 | 0.3875 | 0.8467 | 1.6227 | 0.0033 | 0.187 |
| 89 | 15.08 | 0.2095 | 0.4919 | 0.9584 | 0.0016 | 0.322 |
| 90 | 15.29 | 0.1903 | 0.4384 | 0.8470 | 0.0014 | 0.362 |
| 91 | 15.44 | 0.3347 | 0.6489 | 1.2167 | 0.0096 | 0.242 |
| 92 | 15.47 | 0.2741 | 0.6129 | 1.1777 | 0.0023 | 0.259 |
| 93 | 15.52 | 0.2234 | 0.4910 | 0.9424 | 0.0016 | 0.323 |
| 94 | 15.79 | 0.1502 | 0.3329 | 0.6399 | 0.0050 | 0.471 |
| 95 | 16.24 | 0.3435 | 0.6457 | 1.2022 | 0.0041 | 0.245 |
| 96 | 16.35 | 0.1414 | 0.3123 | 0.5984 | 0.0141 | 0.488 |
| 97 | 16.66 | 0.1446 | 0.2980 | 0.5627 | 0.0079 | 0.520 |
| 98 | 16.89 | 0.2792 | 0.5280 | 0.9821 | 0.0082 | 0.297 |
| 99 | 16.91 | 0.1804 | 0.3568 | 0.6686 | 0.0138 | 0.429 |
| 100 | 17.37 | 0.0990 | 0.2015 | 0.3791 | 0.0055 | 0.769 |
| 101 | 17.49 | 0.1474 | 0.2920 | 0.5461 | 0.0013 | 0.543 |
| 102 | 17.90 | 0.1519 | 0.2819 | 0.5204 | 0.0116 | 0.542 |
| 103 | 17.90 | 0.1463 | 0.2719 | 0.5018 | 0.0139 | 0.557 |
| 104 | 18.02 | 0.1382 | 0.2666 | 0.4954 | 0.0052 | 0.586 |
| 105 | 18.84 | 0.2239 | 0.3908 | 0.7108 | 0.0109 | 0.396 |
| 106 | 18.88 | 0.1825 | 0.3211 | 0.5848 | 0.0000 | 0.496 |
| 107 | 19.08 | 0.1895 | 0.3360 | 0.6124 | 0.0126 | 0.457 |
| 108 | 19.28 | 0.1564 | 0.2765 | 0.5033 | 0.0011 | 0.573 |

Over the whole mesh at 300 K, with the branches numbered by frequency and the means weighted by heat capacity:

| Branch | Mean THz | Heat capacity (kJ/(m³ K)) | Mean speed (km/s) | Mean width (THz) | Particle conductivity (mW/(m K)) |
| --- | --- | --- | --- | --- | --- |
| 1 | 1.29 | 28.7 | 1.886 | 0.0290 | 391.7 |
| 2 | 1.47 | 28.7 | 1.921 | 0.0338 | 494.4 |
| 3 | 1.91 | 28.6 | 1.590 | 0.1081 | 261.5 |
| 4 | 2.14 | 28.7 | 0.956 | 0.2513 | 38.8 |
| 5 | 2.28 | 28.7 | 0.808 | 0.2134 | 24.7 |
| 6 | 2.38 | 28.7 | 0.700 | 0.1214 | 16.0 |
| 7 | 2.48 | 28.7 | 0.600 | 0.0877 | 12.2 |
| 8 | 2.57 | 28.6 | 0.655 | 0.0898 | 13.0 |
| 9 | 2.65 | 28.6 | 0.521 | 0.0787 | 8.2 |
| 10 | 2.73 | 28.6 | 0.564 | 0.0716 | 9.9 |
| 11 | 2.80 | 28.5 | 0.412 | 0.0776 | 6.9 |
| 12 | 2.88 | 28.5 | 0.391 | 0.0578 | 5.4 |
| 13 | 2.94 | 28.5 | 0.336 | 0.0623 | 4.2 |
| 14 | 3.01 | 28.5 | 0.355 | 0.0619 | 4.5 |
| 15 | 3.09 | 28.4 | 0.420 | 0.0516 | 8.7 |
| 16 | 3.16 | 28.4 | 0.283 | 0.0503 | 3.8 |
| 17 | 3.22 | 28.4 | 0.329 | 0.0494 | 6.6 |
| 18 | 3.27 | 28.4 | 0.308 | 0.0479 | 3.8 |
| 19 | 3.34 | 28.3 | 0.339 | 0.0455 | 5.2 |
| 20 | 3.40 | 28.3 | 0.316 | 0.0439 | 4.5 |
| 21 | 3.45 | 28.3 | 0.283 | 0.0498 | 3.5 |
| 22 | 3.50 | 28.3 | 0.363 | 0.0488 | 4.9 |
| 23 | 3.56 | 28.3 | 0.300 | 0.0520 | 3.6 |
| 24 | 3.62 | 28.2 | 0.328 | 0.0499 | 4.0 |
| 25 | 3.69 | 28.2 | 0.307 | 0.0563 | 3.4 |
| 26 | 3.74 | 28.2 | 0.279 | 0.0606 | 2.8 |
| 27 | 3.83 | 28.1 | 0.393 | 0.0731 | 4.8 |
| 28 | 3.90 | 28.1 | 0.371 | 0.0821 | 3.4 |
| 29 | 3.98 | 28.1 | 0.361 | 0.0768 | 3.5 |
| 30 | 4.06 | 28.0 | 0.373 | 0.0916 | 3.2 |
| 31 | 4.14 | 28.0 | 0.307 | 0.1079 | 1.9 |
| 32 | 4.22 | 28.0 | 0.296 | 0.1265 | 1.4 |
| 33 | 4.29 | 27.9 | 0.310 | 0.1407 | 1.8 |
| 34 | 4.38 | 27.9 | 0.307 | 0.1617 | 1.3 |
| 35 | 4.44 | 27.8 | 0.268 | 0.2214 | 0.9 |
| 36 | 4.49 | 27.8 | 0.238 | 0.2231 | 0.7 |
| 37 | 4.55 | 27.8 | 0.332 | 0.2425 | 1.7 |
| 38 | 4.63 | 27.7 | 0.422 | 0.1597 | 2.5 |
| 39 | 4.70 | 27.7 | 0.419 | 0.1674 | 2.5 |
| 40 | 4.78 | 27.7 | 0.470 | 0.1691 | 2.8 |
| 41 | 4.89 | 27.6 | 0.360 | 0.1731 | 1.5 |
| 42 | 4.98 | 27.5 | 0.319 | 0.2257 | 1.0 |
| 43 | 5.05 | 27.5 | 0.331 | 0.2521 | 1.0 |
| 44 | 5.15 | 27.4 | 0.376 | 0.1623 | 1.7 |
| 45 | 5.28 | 27.4 | 0.390 | 0.1832 | 1.6 |
| 46 | 5.41 | 27.3 | 0.442 | 0.1751 | 2.4 |
| 47 | 5.54 | 27.2 | 0.348 | 0.1652 | 1.5 |
| 48 | 5.65 | 27.1 | 0.354 | 0.1728 | 1.3 |
| 49 | 5.78 | 27.0 | 0.375 | 0.1768 | 1.7 |
| 50 | 5.91 | 27.0 | 0.366 | 0.1938 | 1.3 |
| 51 | 6.06 | 26.9 | 0.455 | 0.1952 | 1.9 |
| 52 | 6.21 | 26.8 | 0.484 | 0.1943 | 2.5 |
| 53 | 6.38 | 26.6 | 0.494 | 0.2250 | 2.4 |
| 54 | 6.59 | 26.5 | 0.792 | 0.1930 | 5.5 |
| 55 | 6.79 | 26.3 | 0.631 | 0.2087 | 3.5 |
| 56 | 7.05 | 26.1 | 0.388 | 0.3108 | 1.1 |
| 57 | 7.11 | 26.1 | 0.328 | 0.3399 | 0.7 |
| 58 | 7.20 | 26.0 | 0.250 | 0.3548 | 0.4 |
| 59 | 7.36 | 25.9 | 0.580 | 0.2684 | 2.2 |
| 60 | 7.48 | 25.8 | 0.778 | 0.2810 | 3.5 |
| 61 | 7.74 | 25.6 | 0.281 | 0.2409 | 0.6 |
| 62 | 8.33 | 25.1 | 0.244 | 0.5864 | 0.2 |
| 63 | 8.43 | 25.0 | 0.165 | 0.3625 | 0.2 |
| 64 | 8.90 | 24.6 | 0.580 | 0.4631 | 1.2 |
| 65 | 9.22 | 24.3 | 0.265 | 0.4876 | 0.2 |
| 66 | 9.37 | 24.2 | 0.544 | 0.4271 | 1.0 |
| 67 | 9.51 | 24.0 | 0.559 | 0.3643 | 1.3 |
| 68 | 9.76 | 23.8 | 0.487 | 0.3271 | 1.2 |
| 69 | 10.25 | 23.3 | 0.694 | 0.6224 | 1.2 |
| 70 | 10.68 | 22.9 | 0.790 | 0.8156 | 1.2 |
| 71 | 10.97 | 22.6 | 0.682 | 0.5952 | 1.1 |
| 72 | 11.51 | 22.0 | 0.769 | 0.7749 | 1.2 |
| 73 | 11.85 | 21.7 | 0.932 | 0.6677 | 2.3 |
| 74 | 12.03 | 21.5 | 0.961 | 0.6367 | 2.2 |
| 75 | 12.27 | 21.3 | 0.577 | 0.6200 | 1.0 |
| 76 | 12.68 | 20.8 | 0.770 | 0.5031 | 1.7 |
| 77 | 13.02 | 20.5 | 0.406 | 0.4488 | 0.5 |
| 78 | 13.18 | 20.3 | 0.731 | 0.4882 | 1.6 |
| 79 | 13.40 | 20.1 | 0.717 | 0.4744 | 1.4 |
| 80 | 13.59 | 19.9 | 0.472 | 0.4758 | 0.6 |
| 81 | 13.80 | 19.6 | 0.430 | 0.5109 | 0.5 |
| 82 | 14.04 | 19.4 | 0.487 | 0.3934 | 0.7 |
| 83 | 14.21 | 19.2 | 0.418 | 0.4599 | 0.5 |
| 84 | 14.37 | 19.0 | 0.583 | 0.5459 | 0.8 |
| 85 | 14.53 | 18.9 | 0.351 | 0.5121 | 0.3 |
| 86 | 14.71 | 18.7 | 0.479 | 0.4769 | 0.6 |
| 87 | 14.84 | 18.5 | 0.451 | 0.5513 | 0.5 |
| 88 | 14.99 | 18.4 | 0.408 | 0.4993 | 0.4 |
| 89 | 15.13 | 18.2 | 0.338 | 0.5141 | 0.3 |
| 90 | 15.25 | 18.1 | 0.308 | 0.5015 | 0.2 |
| 91 | 15.41 | 17.9 | 0.323 | 0.6194 | 0.2 |
| 92 | 15.59 | 17.7 | 0.377 | 0.4791 | 0.3 |
| 93 | 15.79 | 17.5 | 0.424 | 0.4375 | 0.5 |
| 94 | 15.96 | 17.3 | 0.317 | 0.4212 | 0.3 |
| 95 | 16.31 | 16.9 | 0.310 | 0.4484 | 0.2 |
| 96 | 16.46 | 16.8 | 0.426 | 0.4155 | 0.5 |
| 97 | 16.63 | 16.6 | 0.414 | 0.4126 | 0.4 |
| 98 | 16.82 | 16.4 | 0.375 | 0.6056 | 0.3 |
| 99 | 16.93 | 16.3 | 0.291 | 0.3773 | 0.3 |
| 100 | 17.31 | 15.9 | 0.579 | 0.2499 | 1.5 |
| 101 | 17.66 | 15.5 | 0.757 | 0.2879 | 2.0 |
| 102 | 17.84 | 15.3 | 0.567 | 0.2561 | 1.4 |
| 103 | 17.99 | 15.2 | 0.521 | 0.3348 | 1.0 |
| 104 | 18.30 | 14.9 | 1.200 | 0.3422 | 4.1 |
| 105 | 18.69 | 14.5 | 0.296 | 0.3258 | 0.3 |
| 106 | 18.78 | 14.4 | 0.164 | 0.3597 | 0.1 |
| 107 | 19.08 | 14.1 | 0.596 | 0.3356 | 0.9 |
| 108 | 19.49 | 13.7 | 0.875 | 0.3627 | 1.7 |

The heat capacity comes to 2.60 MJ/(m³ K), and the last column to 1.46 W/(m K). The mean mode moves at 0.50 km/s and has a width of 0.26 THz, against a mean spacing between branches of 19.88/108 = 0.18 THz. Weighted by the particle conductivity, the median speed is 2.41 km/s, the median lifetime 8.2 ps and the median mean free path 26 nm.

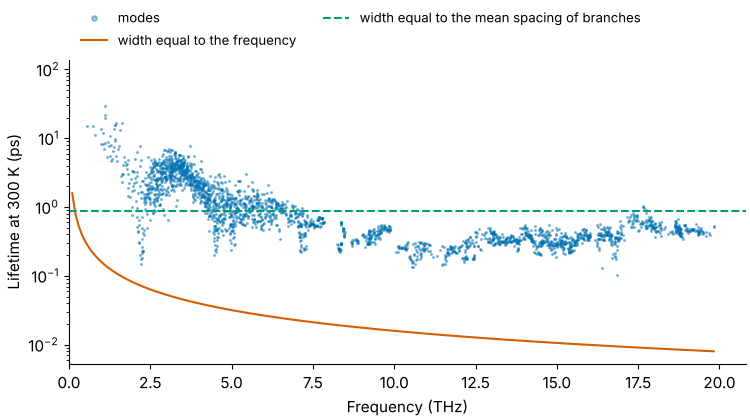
The lifetimes at 300 K of 2,500 modes of S14, picked at random from the mesh's distinct wave vectors. Modes below the dashed line overlap their neighbours, as do some above it where branches crowd. Below the solid line a mode would hardly oscillate, and none of those drawn lies there.

#### The conductivity

Conductivities are in W/(m K). x, y and z are the Cartesian axes in which the conventional cell's unit vectors are a = (0.999, 0.000, −0.041), b = (0.000, 1.000, 0.000), c = (−0.412, 0.000, 0.911).

| T (K) | xx | yy | zz | yz | xz | xy | Mean as particles | Mean between branches | Mean in total | Width ÷ frequency, capped at 100%, mean by heat capacity |
| --- | --- | --- | --- | --- | --- | --- | --- | --- | --- | --- |
| 50 | 14.073 | 22.141 | 15.412 | 0.000 | −1.538 | 0.000 | 17.148 | 0.060 | 17.209 | 0.3% |
| 100 | 4.823 | 7.348 | 5.094 | 0.000 | −0.515 | 0.000 | 5.555 | 0.199 | 5.755 | 0.9% |
| 150 | 3.010 | 4.556 | 3.148 | 0.000 | −0.321 | 0.000 | 3.260 | 0.312 | 3.571 | 1.6% |
| 200 | 2.287 | 3.434 | 2.373 | 0.000 | −0.239 | 0.000 | 2.303 | 0.395 | 2.698 | 2.2% |
| 300 | 1.686 | 2.460 | 1.722 | 0.000 | −0.162 | 0.000 | 1.460 | 0.496 | 1.956 | 3.4% |
| 400 | 1.423 | 2.006 | 1.435 | 0.000 | −0.125 | 0.000 | 1.074 | 0.547 | 1.621 | 4.6% |
| 500 | 1.272 | 1.736 | 1.273 | 0.000 | −0.104 | 0.000 | 0.852 | 0.575 | 1.427 | 5.7% |
| 600 | 1.173 | 1.552 | 1.167 | 0.000 | −0.089 | 0.000 | 0.707 | 0.591 | 1.297 | 6.8% |
| 750 | 1.074 | 1.363 | 1.063 | 0.000 | −0.074 | 0.000 | 0.563 | 0.603 | 1.167 | 8.6% |
| 900 | 1.008 | 1.231 | 0.994 | 0.000 | −0.064 | 0.000 | 0.468 | 0.609 | 1.078 | 10.3% |

At 300 K the principal values are 1.54, 1.87 and 2.46, and the terms between branches give 25% of the mean. From 300 to 600 K the mean goes as T to the power −0.59, where particles with a classical heat capacity would give −1. The value at 50 K hangs on few modes, and is the least sure.

With the heat capacity C, the mean conductivity gives the diffusivity κ/C, which sets how fast a change of temperature spreads, and the effusivity √(κC), which sets how much heat a surface takes up.

| T (K) | κ (W/(m K)) | C (MJ/(m³ K)) | Diffusivity (mm²/s) | Effusivity (W √s/(m² K)) |
| --- | --- | --- | --- | --- |
| 100 | 5.75 | 1.35 | 4.26 | 2790 |
| 300 | 1.96 | 2.60 | 0.754 | 2250 |
| 600 | 1.30 | 2.97 | 0.436 | 1960 |

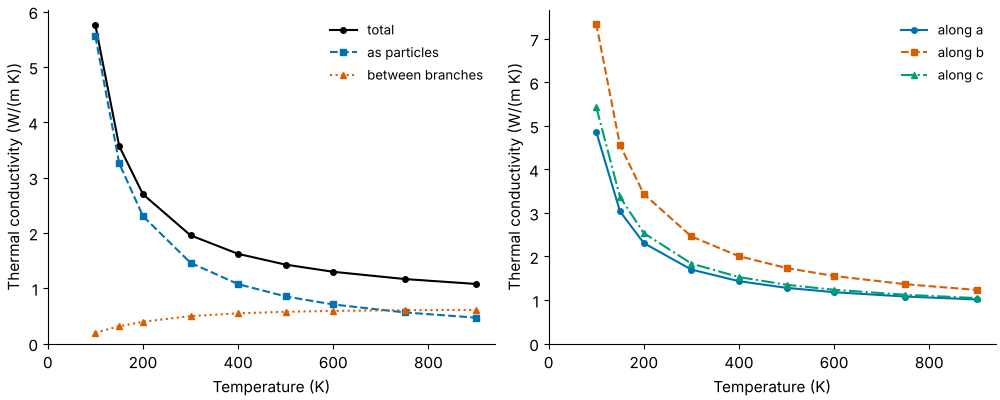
The lattice's thermal conductivity of S14, from the first run (on a mesh, with Lorentzian lines), as the mean over directions with its two parts (left), and in total along the conventional cell's axes (right).

#### Which phonons carry it

| Frequency (THz) | Particle conductivity at 300 K (mW/(m K)) |
| --- | --- |
| 0.00 to 0.99 | 462.4 |
| 0.99 to 1.99 | 675.9 |
| 1.99 to 2.98 | 148.2 |
| 2.98 to 3.98 | 69.9 |
| 3.98 to 4.97 | 24.4 |
| 4.97 to 5.97 | 13.1 |
| 5.97 to 6.96 | 15.9 |
| 6.96 to 7.96 | 8.4 |
| 7.96 to 8.95 | 1.2 |
| 8.95 to 9.95 | 4.1 |
| 9.95 to 10.94 | 2.9 |
| 10.94 to 11.94 | 5.2 |
| 11.94 to 12.93 | 3.8 |
| 12.93 to 13.93 | 4.6 |
| 13.93 to 14.92 | 3.5 |
| 14.92 to 15.92 | 2.0 |
| 15.92 to 16.91 | 1.7 |
| 16.91 to 17.90 | 4.5 |
| 17.90 to 18.90 | 5.8 |
| 18.90 to 19.89 | 2.6 |

| Mean free path up to (nm) | Share of the particle conductivity |
| --- | --- |
| 0.24 | 1.1% |
| 0.48 | 3.6% |
| 0.96 | 7.5% |
| 1.9 | 12.6% |
| 3.9 | 17.3% |
| 7.7 | 23.1% |
| 15 | 34.7% |
| 31 | 52.4% |
| 62 | 69.9% |
| 124 | 85.7% |

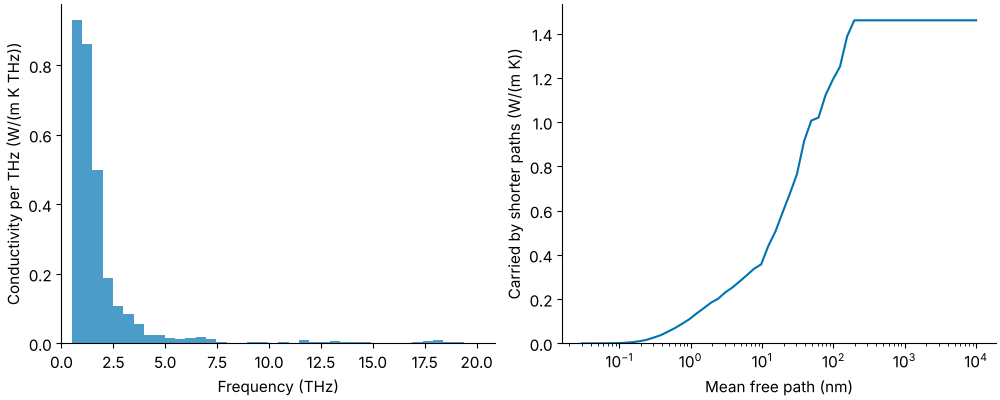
Which phonons of S14 carry the particle part of the conductivity at 300 K, by frequency (left) and accumulated over mean free path (right). Half of it comes from under 1.3 THz, and half from paths shorter than 26 nm.

Walls a distance L apart add a rate of about v/L to each mode. This is the mean conductivity with them, taking the terms between branches as unchanged, beside that of an isotopically pure crystal.

| T (K) | Large crystal | L = 10 nm | L = 30 nm | L = 100 nm | L = 1,000 nm | No isotopes |
| --- | --- | --- | --- | --- | --- | --- |
| 100 | 5.75 | 1.04 | 1.72 | 2.81 | 4.90 | 5.82 |
| 300 | 1.96 | 1.02 | 1.29 | 1.58 | 1.89 | 1.96 |
| 600 | 1.30 | 0.938 | 1.07 | 1.19 | 1.28 | 1.30 |

#### Convergence

At 300 K, as means over directions in W/(m K):

| Run | Wave vectors | Range of the constants (Å) | As particles | Between branches | Total |
| --- | --- | --- | --- | --- | --- |
| Main | 150 | 5.33 | 1.460 | 0.496 | 1.956 |
| Coarser mesh | 48 | 5.33 | 1.193 | 0.535 | 1.728 |
| Coarser mesh and shorter range | 48 | 4.36 | 1.164 | 0.536 | 1.700 |

The runs' differences give an error bar on the mean at 300 K. Where the finer mesh gives more, what a mesh misses is taken to go as its spacing.

| Source | Arithmetic | Change (W/(m K)) |
| --- | --- | --- |
| Mesh, carried on to an endless one | (1.956 − 1.728)/(∛(150/48) − 1) | 0.493 |
| Range of the constants | 1.700 − 1.728 | −0.028 |

The root of the sum of their squares is 0.494 W/(m K).

A finite mesh misses the longest sound waves, and relaxation times treat collisions that keep the crystal momentum as if they resisted the flow. Both tend to make the value too low, and leaving out four-phonon scattering and defects makes it too high.

### The polymorph's values

At 300 K the mean is 2.0 ± 0.5 W/(m K). That bar is the mean's alone, and covers the mesh and the range of the third-order constants, but those constants weren't tested against DFT for S14. It doesn't cover the harmonic supercell's size, four-phonon scattering, the shift of frequencies with temperature or defects, which may matter more.

At 300 K S14 conducts 1.70, 2.46 and 1.84 W/(m K) along its conventional axes a, b and c. Half of its particle part comes from mean free paths under 26 nm, and grains of 30 nm would bring the mean down to 1.29 W/(m K).

The cell of S14 nearly repeats one of 18 atoms. In such a cell this method tends to give too low a conductivity and too high a share from coherence, which the bar doesn't cover. In S14 a coarser mesh changes the value at 300 K by −12%, so it isn't converged to better than that. This is the lattice's part alone. If it is a metal, as in the DFT that relaxed it, the electrons carry heat too and scatter the phonons, and both are left out. For these phonons DFT's structure of S14 was relaxed afresh in the learned potential, which changed it by 1.1% in volume and up to 0.52 Å in an atom's place. The phonons are those of the result, which can differ from the search's structure too. The potential has no spins, so magnetic order, its heat capacity and its coupling to the lattice are left out. For Co in S14 43% of the rms force isn't harmonic at 600 K, so that element's motion is rough from there. No separate long-range electric term is added to the phonons, so the splitting of longitudinal from transverse optical modes is missing at Γ and rough near it. The values are for a perfect crystal, and assume that the phase survives at each temperature.



## Inelastic neutron scattering of polymorph S14

The phonons here are calculated in the learned interatomic potential that was used for the structure search.

A neutron that creates a phonon loses that phonon's energy, so the scattering at each momentum transfer Q maps the spectrum. For one mode of angular frequency ω and eigenvector e, the strength is |Σ b·exp(−Q·U·Q/2)·(Q·e)/√m|²·(n + 1)·ħ/(2ω). Σ runs over the primitive cell's N atoms, b is the natural element's coherent scattering length in pymatgen's table, U the atom's mean square displacement, m its mass and n the mode's occupation. The dynamical matrix is taken at Q with the atoms' positions in its phases, so e already holds the phase factor through which the atoms interfere. S(Q, E) is the sum of the strengths in an energy bin, averaged over the directions of Q, and divided by N and by the bin's width. Modes under 0.1 THz are left out.

### Polymorph S14

The phonons are the learned potential's, from a supercell of 3096 atoms. In each of 40 shells of Q, 0.25 1/Å thick, 100 vectors were drawn at random. The table gives S(Q, E) in thousandths of fm² per meV and atom, averaged over ranges of Q in 1/Å. Empty rows are skipped. Below the optical modes the scattering comes from few of the vectors, and is the least sure. Warming fills the low modes, but its thermal factor also weakens every one-phonon line, so the warm spectrum can lie under the cold one at high energies.

| Energy (meV) | 20 K, Q 0 to 2 | 20 K, Q 2 to 4 | 20 K, Q 4 to 6 | 20 K, Q 6 to 8 | 20 K, Q 8 to 10 | 300 K, Q 2 to 10 |
| --- | --- | --- | --- | --- | --- | --- |
| 0.0 to 2.1 | 0.3 | 1.0 | 8.8 | 7.4 | 6.3 | 44.3 |
| 2.1 to 4.3 | 0.4 | 5.7 | 19.7 | 50.3 | 40.0 | 148.3 |
| 4.3 to 6.4 | 0.6 | 14.0 | 41.1 | 67.6 | 99.4 | 201.2 |
| 6.4 to 8.5 | 1.1 | 17.0 | 37.6 | 80.6 | 107.9 | 167.7 |
| 8.5 to 10.7 | 2.4 | 32.6 | 89.2 | 168.0 | 232.1 | 286.7 |
| 10.7 to 12.8 | 4.5 | 42.2 | 111.3 | 201.8 | 285.5 | 294.6 |
| 12.8 to 15.0 | 6.3 | 45.3 | 123.6 | 233.6 | 331.6 | 294.7 |
| 15.0 to 17.1 | 3.3 | 30.4 | 79.5 | 155.0 | 224.9 | 181.1 |
| 17.1 to 19.2 | 3.1 | 25.6 | 63.5 | 128.8 | 180.0 | 137.3 |
| 19.2 to 21.4 | 1.9 | 18.8 | 49.5 | 97.8 | 136.4 | 99.2 |
| 21.4 to 23.5 | 1.3 | 12.7 | 29.6 | 60.8 | 84.8 | 58.4 |
| 23.5 to 25.6 | 1.2 | 10.4 | 24.7 | 52.5 | 69.0 | 46.3 |
| 25.6 to 27.8 | 0.8 | 6.0 | 15.1 | 33.1 | 44.8 | 28.0 |
| 27.8 to 29.9 | 1.4 | 11.0 | 22.9 | 55.6 | 70.6 | 43.4 |
| 29.9 to 32.1 | 1.1 | 7.1 | 17.5 | 33.8 | 48.4 | 27.8 |
| 32.1 to 34.2 | 0.2 | 1.7 | 3.8 | 8.0 | 10.2 | 6.1 |
| 34.2 to 36.3 | 0.9 | 9.7 | 23.7 | 42.8 | 60.9 | 34.1 |
| 36.3 to 38.5 | 0.9 | 8.3 | 21.7 | 39.1 | 57.2 | 30.6 |
| 38.5 to 40.6 | 1.1 | 9.2 | 24.0 | 43.8 | 64.8 | 33.1 |
| 40.6 to 42.7 | 0.4 | 3.9 | 11.0 | 20.4 | 30.6 | 15.3 |
| 42.7 to 44.9 | 0.5 | 4.6 | 12.7 | 21.3 | 35.6 | 17.0 |
| 44.9 to 47.0 | 0.4 | 3.5 | 8.7 | 16.1 | 23.1 | 11.6 |
| 47.0 to 49.2 | 0.6 | 6.1 | 16.9 | 28.4 | 41.4 | 20.8 |
| 49.2 to 51.3 | 0.7 | 6.3 | 16.2 | 28.5 | 40.5 | 20.2 |
| 51.3 to 53.4 | 0.4 | 3.6 | 9.4 | 16.8 | 24.1 | 11.6 |
| 53.4 to 55.6 | 1.1 | 7.6 | 19.2 | 33.9 | 54.7 | 24.4 |
| 55.6 to 57.7 | 1.2 | 6.9 | 18.3 | 31.6 | 52.6 | 22.8 |
| 57.7 to 59.8 | 1.2 | 7.4 | 20.2 | 35.1 | 54.0 | 24.3 |
| 59.8 to 62.0 | 1.7 | 8.8 | 24.8 | 44.6 | 66.8 | 30.1 |
| 62.0 to 64.1 | 1.9 | 9.1 | 25.2 | 40.8 | 65.3 | 29.0 |
| 64.1 to 66.3 | 1.4 | 6.4 | 18.5 | 33.4 | 47.6 | 21.6 |
| 66.3 to 68.4 | 1.0 | 4.8 | 13.4 | 22.2 | 35.2 | 15.3 |
| 68.4 to 70.5 | 1.5 | 6.8 | 19.5 | 31.8 | 54.0 | 22.5 |
| 70.5 to 72.7 | 0.4 | 2.9 | 7.1 | 11.5 | 20.2 | 8.2 |
| 72.7 to 74.8 | 1.1 | 5.9 | 14.7 | 24.6 | 44.3 | 17.0 |
| 74.8 to 76.9 | 0.5 | 2.4 | 4.9 | 7.8 | 14.0 | 5.6 |
| 76.9 to 79.1 | 1.1 | 5.9 | 13.6 | 21.6 | 39.7 | 15.7 |
| 79.1 to 81.2 | 0.6 | 2.4 | 5.8 | 10.1 | 15.8 | 6.6 |
| 81.2 to 83.4 | 0.1 | 0.5 | 0.8 | 1.5 | 4.1 | 1.3 |

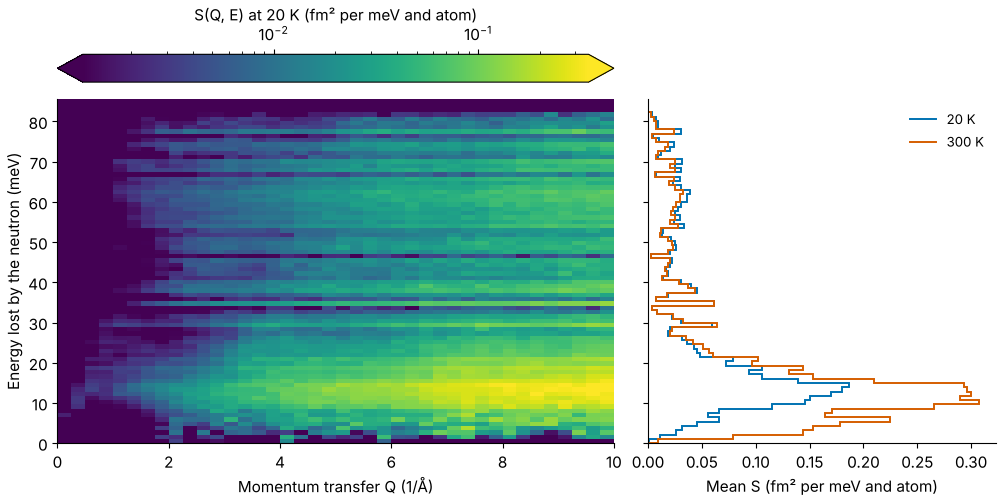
The coherent one-phonon scattering by a powder of S14 at 20 K (left, on a logarithmic scale), and its mean over Q from 2 to 10 1/Å at two temperatures (right). The speckle comes from sampling 100 vectors in each shell of Q.

These are the peaks of the mean spectrum at 20 K. A peak is a bin, 1.07 meV wide, that stands over three combined standard errors above the dip between it and any higher one. The search starts after the first bin that lies wholly above 0.1 THz, and at most the ten highest are listed.

| Energy (meV) | THz | S (fm² per meV and atom) | Standard error of S over ten batches of directions |
| --- | --- | --- | --- |
| 14.4 | 3.49 | 0.1869 | ±0.0031 |
| 18.7 | 4.52 | 0.1056 | ±0.0018 |
| 20.8 | 5.04 | 0.0787 | ±0.0015 |
| 29.4 | 7.11 | 0.0596 | ±0.0013 |
| 34.7 | 8.40 | 0.0613 | ±0.0018 |
| 37.9 | 9.17 | 0.0451 | ±0.0010 |
| 54.0 | 13.05 | 0.0333 | ±0.0006 |
| 62.5 | 15.12 | 0.0394 | ±0.0006 |
| 70.0 | 16.93 | 0.0311 | ±0.0009 |
| 77.5 | 18.73 | 0.0309 | ±0.0011 |

### Limits

As a test, six supercells were drawn from the harmonic phonons' own distribution of displacements, with zero-point motion. This is the rms force that the harmonic constants miss in them, as a share of the whole, at the first of 100, 300 and 600 K where it passes 40%. The test's supercell is smaller than the phonons', and has harmonic constants of its own. A large share need not shift an element's mean frequency much.

| T (K) | All atoms of S14 | O | Co | Cu | Sr |
| --- | --- | --- | --- | --- | --- |
| 600 | 34% | 35% | 43% | 31% | 32% |

The bars cover the sampling alone. Incoherent scattering, absorption, scattering by several phonons and the modes' widths are left out, as is which Q and E an instrument can reach. For these phonons DFT's structure of S14 was relaxed afresh in the learned potential, which changed it by 1.1% in volume and up to 0.52 Å in an atom's place. The phonons are those of the result, which can differ from the search's structure too. For Co in S14 43% of the rms force isn't harmonic at 600 K, so that element's motion is rough from there. No separate long-range electric term is added to the phonons, so the splitting of longitudinal from transverse optical modes is missing at Γ and rough near it. The potential has no spins, and magnetic scattering is left out.

## Powder patterns and thermal motion of polymorph S14

DFT here is VASP in r²SCAN+rVV10.

The phonons here are calculated in the learned interatomic potential that was used for the structure search.

A powder pattern is how a laboratory would recognise the phase. The lines' places follow from the cell by Bragg's law, λ = 2d sin θ, and their strengths from the structure factor F = Σ f·exp(−2π² g·U·g)·exp(2πi g·r), summed over the atoms. Here g is the reciprocal vector of length 1/d, r an atom's place, U its tensor of mean square displacements, and f its scattering strength. For X-rays f starts at the atomic number and falls with sin θ/λ, and for neutrons it's a fixed length, which doesn't grow with the atomic number. Both come from standard tables for neutral, natural atoms. The wavelength is set to λ = 1.5406 Å (copper Kα₁) throughout.

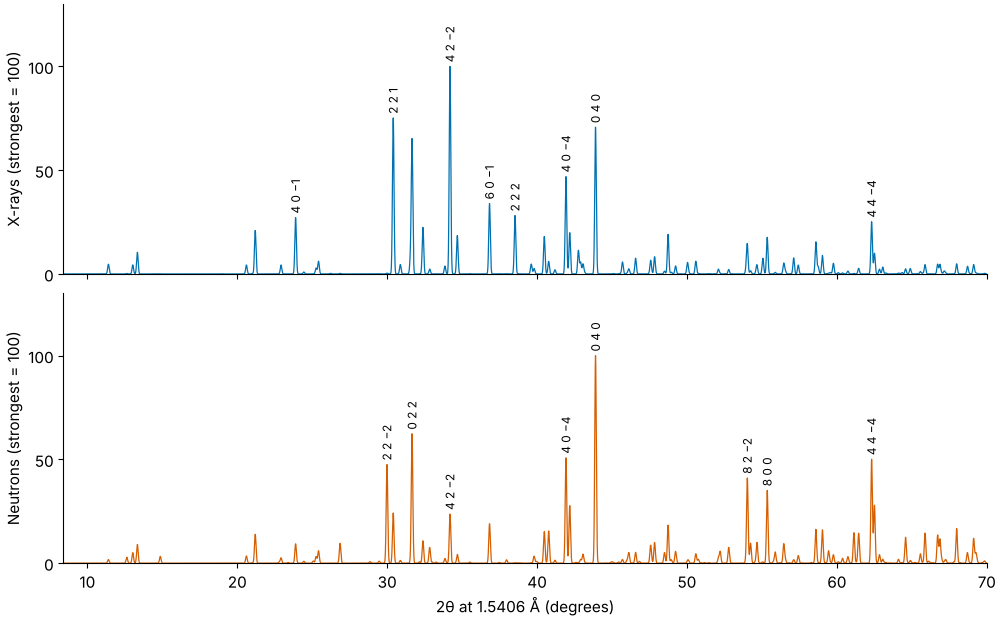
The calculated powder pattern of S14, for X-rays (top) and neutrons (bottom). Lines are given a full width of 0.12°, and some strong peaks are labelled, in the conventional cell of S14, by the reflection that adds the most at their top.

### Polymorph S14

DFT's static cell, in Cm, has a = 14.791, b = 8.181 and c = 8.736 Å, with α = 90.0°, β = 117.1° and γ = 90.0°. The thermal strain comes from the learned potential's phonons in twelve strained cells. To first order it is the elastic compliance times Σ E·γ/V, where E is a mode's energy with its zero-point part, γ its Grüneisen tensor and V the volume. At 300 K that gives 0.66%, 0.76% and −0.39% along a, b and c. The cell then has a = 14.893, b = 8.243 and c = 8.704 Å, with α = 90.0°, β = 117.0° and γ = 90.0°, which is 1.2% larger in volume. The fractional coordinates are left as DFT's.

#### Thermal motion

An atom of mass m has U = Σ E·e·e*/(m·ω²), averaged over the mesh's wave vectors and summed over the branches, where E is a mode's energy with its zero-point part and e the atom's part of its eigenvector. These come from the learned potential's harmonic phonons, on a mesh of 8×8×6. A finite mesh misses a little of the longest waves' motion. At 300 K the distinct sites have the following, in Å², with B = 8π²U for the mean.

| Element and Wyckoff letter | x | y | z | Least U | Middle | Greatest | Mean U | B |
| --- | --- | --- | --- | --- | --- | --- | --- | --- |
| O a | 0.6136 | 0.5000 | 0.3137 | 0.0075 | 0.0083 | 0.0099 | 0.0086 | 0.68 |
| O b | 0.8881 | 0.2497 | 0.6876 | 0.0079 | 0.0095 | 0.0102 | 0.0092 | 0.73 |
| O b | 0.6134 | 0.2498 | 0.5432 | 0.0065 | 0.0083 | 0.0109 | 0.0085 | 0.67 |
| O a | 0.8866 | 0.5000 | 0.4542 | 0.0065 | 0.0079 | 0.0119 | 0.0088 | 0.69 |
| O b | 0.5950 | 0.7495 | 0.9710 | 0.0071 | 0.0080 | 0.0107 | 0.0086 | 0.68 |
| O a | 0.9029 | 0.0000 | 0.0331 | 0.0071 | 0.0084 | 0.0125 | 0.0093 | 0.74 |
| O b | 0.8715 | 0.7522 | 0.2442 | 0.0067 | 0.0080 | 0.0082 | 0.0076 | 0.60 |
| O a | 0.6271 | 0.0000 | 0.7544 | 0.0070 | 0.0075 | 0.0084 | 0.0076 | 0.60 |
| O a | 0.6118 | 0.0000 | 0.3107 | 0.0074 | 0.0089 | 0.0103 | 0.0089 | 0.70 |
| O a | 0.8859 | 0.0000 | 0.4562 | 0.0071 | 0.0077 | 0.0102 | 0.0084 | 0.66 |
| O a | 0.9020 | 0.5000 | 0.0285 | 0.0072 | 0.0079 | 0.0093 | 0.0081 | 0.64 |
| O a | 0.6264 | 0.5000 | 0.7546 | 0.0073 | 0.0076 | 0.0084 | 0.0078 | 0.61 |
| Co a | 0.6209 | 0.5000 | 0.5320 | 0.0067 | 0.0089 | 0.0112 | 0.0089 | 0.71 |
| Co b | 0.8823 | 0.2487 | 0.4729 | 0.0064 | 0.0072 | 0.0105 | 0.0081 | 0.64 |
| Co a | 0.8626 | 0.0000 | 0.2168 | 0.0066 | 0.0067 | 0.0086 | 0.0073 | 0.57 |
| Cu a | 0.7662 | 0.5000 | 0.8860 | 0.0066 | 0.0104 | 0.0113 | 0.0094 | 0.74 |
| Cu b | 0.7312 | 0.2488 | 0.1104 | 0.0069 | 0.0102 | 0.0111 | 0.0094 | 0.74 |
| Cu a | 0.7476 | 0.5000 | 0.3773 | 0.0078 | 0.0102 | 0.0127 | 0.0102 | 0.81 |
| Cu b | 0.7527 | 0.2505 | 0.6154 | 0.0087 | 0.0104 | 0.0137 | 0.0109 | 0.86 |
| Cu b | 0.6211 | 0.7505 | 0.7729 | 0.0057 | 0.0063 | 0.0094 | 0.0072 | 0.57 |
| Cu a | 0.6153 | 0.0000 | 0.5276 | 0.0054 | 0.0063 | 0.0090 | 0.0069 | 0.55 |
| Cu a | 0.7665 | 0.0000 | 0.8896 | 0.0072 | 0.0109 | 0.0118 | 0.0100 | 0.79 |
| Cu a | 0.7458 | 0.0000 | 0.3777 | 0.0076 | 0.0107 | 0.0124 | 0.0102 | 0.81 |
| Cu a | 0.8773 | 0.5000 | 0.2253 | 0.0055 | 0.0065 | 0.0094 | 0.0071 | 0.56 |
| Sr a | 0.9776 | 0.5000 | 0.8231 | 0.0067 | 0.0067 | 0.0093 | 0.0075 | 0.59 |
| Sr b | 0.5241 | 0.2503 | 0.1857 | 0.0063 | 0.0066 | 0.0099 | 0.0076 | 0.60 |
| Sr a | 0.9777 | 0.0000 | 0.8243 | 0.0067 | 0.0069 | 0.0099 | 0.0078 | 0.62 |

| T (K) | Mean U of O | Mean U of Co | Mean U of Cu | Mean U of Sr |
| --- | --- | --- | --- | --- |
| 0 | 0.0032 | 0.0020 | 0.0020 | 0.0016 |
| 100 | 0.0043 | 0.0032 | 0.0035 | 0.0029 |
| 200 | 0.0062 | 0.0056 | 0.0062 | 0.0052 |
| 300 | 0.0085 | 0.0081 | 0.0091 | 0.0077 |
| 400 | 0.0108 | 0.0106 | 0.0120 | 0.0101 |
| 600 | 0.0158 | 0.0158 | 0.0178 | 0.0151 |
| 900 | 0.0233 | 0.0237 | 0.0267 | 0.0225 |

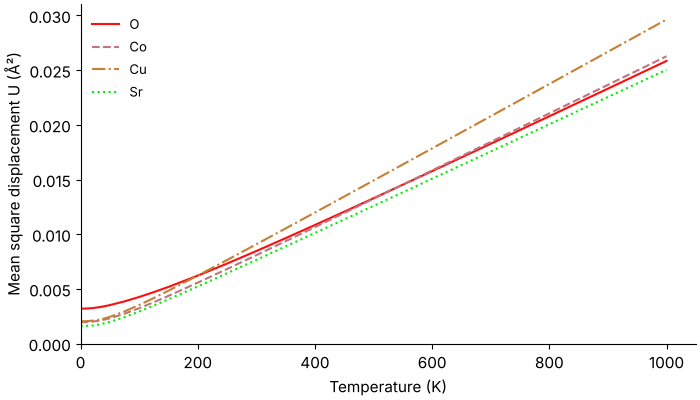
The harmonic mean square displacement along one direction in S14, averaged over directions and over each element's atoms. What remains at 0 K is zero-point motion.

#### The strongest X-ray line, worked through

For 4 2 −2, d = 2.6204 Å, so 2θ = 34.19° and sin θ/λ = 0.1908 per Å. Each element's sum is over its atoms in the calculated cell of 36, and holds their phases and thermal factors.

| Element | f (electrons) | Sum, real part | Imaginary part |
| --- | --- | --- | --- |
| O | 5.78 | 0.001 | −7.703 |
| Co | 21.41 | 1.815 | 1.554 |
| Cu | 23.87 | −1.788 | 9.223 |
| Sr | 30.39 | 0.147 | 3.893 |

Adding f times each sum gives |F| = 327.2 electrons. The line's strength is |F|² times the number of equivalent reflections, 4, times the Lorentz and polarisation factor (1 + cos²2θ)/(sin²θ·cos θ) = 20.4. Neutrons have the same form without the factor 1 + cos²2θ.

#### Lines

From 2θ = 3.1° to 70°, 102 distinct reflections reach 1% of the strongest for X-rays or for neutrons. Reflections that overlap are listed apart.

| h k l | d (Å) | 2θ (°) | Equivalents | X-ray F (electrons) | X-ray strength (strongest = 100) | Neutron F (fm) | Neutron strength (strongest = 100) |
| --- | --- | --- | --- | --- | --- | --- | --- |
| 0 0 1 | 7.7540 | 11.40 | 2 | 32.1 | 4.7 | 7.8 | 1.8 |
| 1 1 0 | 7.0020 | 12.63 | 4 | 5.7 | 0.2 | 7.8 | 2.9 |
| 2 0 −1 | 6.7895 | 13.03 | 2 | 35.3 | 4.4 | 15.2 | 5.1 |
| 2 0 0 | 6.6339 | 13.34 | 2 | 55.9 | 10.4 | 20.7 | 9.0 |
| 1 1 −1 | 5.9551 | 14.86 | 4 | 3.3 | 0.1 | 9.8 | 3.3 |
| 2 0 −2 | 4.3062 | 20.61 | 2 | 56.2 | 4.3 | 19.7 | 3.5 |
| 2 0 1 | 4.1879 | 21.20 | 2 | 127.6 | 21.0 | 40.6 | 13.9 |
| 0 0 2 | 3.8770 | 22.92 | 2 | 62.6 | 4.3 | 18.8 | 2.6 |
| 4 0 −1 | 3.7216 | 23.89 | 2 | 164.5 | 27.1 | 37.3 | 9.3 |
| 3 1 −2 | 3.5492 | 25.07 | 4 | 5.2 | 0.0 | 9.2 | 1.0 |
| 2 2 −1 | 3.5233 | 25.26 | 4 | 39.9 | 2.8 | 16.3 | 3.2 |
| 2 2 0 | 3.5010 | 25.42 | 4 | 59.0 | 6.1 | 22.5 | 6.0 |
| 4 0 0 | 3.3169 | 26.86 | 2 | 18.9 | 0.3 | 42.4 | 9.6 |
| 2 2 −2 | 2.9776 | 29.99 | 4 | 17.1 | 0.4 | 74.0 | 47.6 |
| 2 2 1 | 2.9376 | 30.40 | 4 | 250.0 | 75.2 | 53.5 | 24.2 |
| 2 0 −3 | 2.8937 | 30.88 | 2 | 88.3 | 4.5 | 17.9 | 1.3 |
| 2 0 2 | 2.8332 | 31.55 | 2 | 113.1 | 7.1 | 10.7 | 0.5 |
| 0 2 2 | 2.8240 | 31.66 | 4 | 241.7 | 64.5 | 89.2 | 62.5 |
| 4 2 −1 | 2.7622 | 32.39 | 4 | 146.1 | 22.4 | 37.9 | 10.8 |
| 4 0 −3 | 2.7256 | 32.83 | 2 | 66.7 | 2.3 | 45.4 | 7.6 |
| 4 0 1 | 2.6458 | 33.85 | 2 | 89.2 | 3.8 | 25.4 | 2.2 |
| 4 2 −2 | 2.6204 | 34.19 | 4 | 327.2 | 100.0 | 58.3 | 23.1 |
| 0 0 3 | 2.5847 | 34.68 | 2 | 196.9 | 17.5 | 24.2 | 1.9 |
| 4 2 0 | 2.5841 | 34.69 | 4 | 32.4 | 1.0 | 18.5 | 2.3 |
| 6 0 −1 | 2.4386 | 36.83 | 2 | 292.6 | 34.0 | 80.1 | 19.1 |
| 2 2 −3 | 2.3683 | 37.96 | 4 | 12.8 | 0.1 | 16.9 | 1.6 |
| 2 2 2 | 2.3348 | 38.53 | 4 | 198.0 | 28.2 | 2.8 | 0.0 |
| 4 2 −3 | 2.2735 | 39.61 | 4 | 83.9 | 4.8 | 7.0 | 0.3 |
| 6 0 −3 | 2.2632 | 39.80 | 2 | 88.6 | 2.6 | 36.0 | 3.3 |
| 4 2 1 | 2.2266 | 40.48 | 4 | 167.5 | 18.1 | 55.2 | 15.2 |
| 6 0 0 | 2.2113 | 40.77 | 2 | 138.1 | 6.0 | 79.4 | 15.6 |
| 0 2 3 | 2.1897 | 41.19 | 4 | 56.9 | 2.0 | 17.1 | 1.4 |
| 4 0 −4 | 2.1531 | 41.93 | 2 | 397.0 | 46.9 | 147.1 | 50.9 |
| 2 0 −4 | 2.1408 | 42.18 | 2 | 260.0 | 19.9 | 109.3 | 27.8 |
| 6 2 −2 | 2.1132 | 42.76 | 4 | 141.0 | 11.3 | 6.4 | 0.2 |
| 2 0 3 | 2.1063 | 42.90 | 2 | 140.5 | 5.6 | 28.0 | 1.8 |
| 6 2 −1 | 2.0988 | 43.06 | 4 | 91.9 | 4.7 | 29.6 | 3.9 |
| 0 4 0 | 2.0609 | 43.90 | 2 | 513.2 | 70.7 | 214.8 | 100.0 |
| 6 2 −3 | 1.9838 | 45.70 | 4 | 108.3 | 5.7 | 19.1 | 1.5 |
| 2 4 0 | 1.9681 | 46.08 | 4 | 41.4 | 0.8 | 19.3 | 1.5 |
| 6 0 −4 | 1.9662 | 46.13 | 2 | 88.9 | 1.9 | 45.2 | 4.1 |
| 6 2 0 | 1.9486 | 46.57 | 4 | 127.3 | 7.6 | 36.6 | 5.2 |
| 6 0 1 | 1.9100 | 47.57 | 2 | 156.8 | 5.5 | 62.6 | 7.4 |
| 4 2 −4 | 1.9084 | 47.61 | 4 | 55.6 | 1.4 | 18.5 | 1.3 |
| 2 2 −4 | 1.8998 | 47.84 | 4 | 137.0 | 8.3 | 51.6 | 10.0 |
| 2 2 3 | 1.8756 | 48.50 | 4 | 56.5 | 1.4 | 37.4 | 5.1 |
| 4 2 2 | 1.8669 | 48.74 | 4 | 212.2 | 19.1 | 71.2 | 18.4 |
| 2 4 −2 | 1.8589 | 48.96 | 4 | 43.3 | 0.8 | 18.9 | 1.3 |
| 2 4 1 | 1.8491 | 49.24 | 4 | 96.0 | 3.8 | 39.7 | 5.6 |
| 8 0 −3 | 1.8217 | 50.03 | 2 | 158.2 | 5.0 | 20.2 | 0.7 |
| 0 4 2 | 1.8197 | 50.09 | 4 | 51.5 | 1.1 | 18.6 | 1.2 |
| 4 4 −1 | 1.8029 | 50.59 | 4 | 125.8 | 6.2 | 36.4 | 4.5 |
| 8 0 −1 | 1.7973 | 50.75 | 2 | 35.7 | 0.2 | 33.2 | 1.9 |
| 0 2 4 | 1.7542 | 52.10 | 4 | 79.7 | 2.3 | 28.2 | 2.6 |
| 4 4 0 | 1.7505 | 52.21 | 4 | 26.7 | 0.3 | 41.6 | 5.6 |
| 6 2 1 | 1.7329 | 52.78 | 4 | 77.9 | 2.1 | 49.0 | 7.6 |
| 4 0 3 | 1.6987 | 53.93 | 2 | 79.7 | 1.1 | 23.3 | 0.8 |
| 8 0 −4 | 1.6974 | 53.98 | 2 | 125.1 | 2.6 | 32.1 | 1.6 |
| 8 2 −2 | 1.6960 | 54.03 | 4 | 194.3 | 12.7 | 114.3 | 39.9 |
| 2 0 −5 | 1.6898 | 54.24 | 2 | 96.5 | 1.5 | 79.6 | 9.6 |
| 2 4 −3 | 1.6786 | 54.63 | 4 | 70.8 | 1.6 | 17.3 | 0.9 |
| 6 0 −5 | 1.6774 | 54.67 | 2 | 139.7 | 3.2 | 79.1 | 9.4 |
| 2 4 2 | 1.6666 | 55.06 | 4 | 93.7 | 2.8 | 10.6 | 0.3 |
| 8 2 −3 | 1.6663 | 55.07 | 4 | 119.7 | 4.6 | 5.6 | 0.1 |
| 8 0 0 | 1.6585 | 55.35 | 2 | 333.6 | 17.6 | 153.9 | 34.8 |
| 4 4 −3 | 1.6438 | 55.89 | 4 | 49.9 | 0.8 | 43.0 | 5.4 |
| 6 0 2 | 1.6286 | 56.45 | 2 | 183.6 | 5.1 | 80.6 | 9.2 |
| 4 4 1 | 1.6259 | 56.56 | 4 | 68.3 | 1.4 | 24.6 | 1.7 |
| 0 4 3 | 1.6113 | 57.12 | 4 | 161.7 | 7.7 | 24.1 | 1.6 |
| 4 2 −5 | 1.6035 | 57.42 | 4 | 121.1 | 4.3 | 36.4 | 3.7 |
| 6 4 −1 | 1.5741 | 58.60 | 4 | 235.3 | 15.4 | 78.0 | 16.4 |
| 4 2 3 | 1.5705 | 58.74 | 4 | 106.7 | 3.2 | 2.1 | 0.0 |
| 2 2 −5 | 1.5635 | 59.03 | 4 | 180.1 | 8.9 | 77.7 | 16.0 |
| 6 2 −5 | 1.5537 | 59.44 | 4 | 36.1 | 0.4 | 47.7 | 6.0 |
| 2 2 4 | 1.5461 | 59.77 | 4 | 138.7 | 5.1 | 39.3 | 4.0 |
| 8 0 −5 | 1.5319 | 60.38 | 2 | 61.7 | 0.5 | 42.8 | 2.4 |
| 6 4 −3 | 1.5238 | 60.73 | 4 | 73.0 | 1.4 | 35.1 | 3.1 |
| 6 2 2 | 1.5147 | 61.14 | 4 | 33.2 | 0.3 | 76.4 | 14.7 |
| 6 4 0 | 1.5076 | 61.45 | 4 | 103.1 | 2.7 | 75.5 | 14.3 |
| 8 0 1 | 1.4893 | 62.29 | 2 | 94.8 | 1.1 | 32.2 | 1.3 |
| 4 4 −4 | 1.4888 | 62.32 | 4 | 315.4 | 24.2 | 141.3 | 48.9 |
| 10 0 −3 | 1.4860 | 62.44 | 2 | 31.6 | 0.1 | 43.1 | 2.3 |
| 2 4 −4 | 1.4847 | 62.51 | 4 | 202.4 | 9.9 | 104.7 | 26.8 |
| 10 0 −2 | 1.4777 | 62.84 | 2 | 139.5 | 2.3 | 57.2 | 4.0 |
| 2 4 3 | 1.4731 | 63.06 | 4 | 118.4 | 3.3 | 27.6 | 1.8 |
| 0 2 5 | 1.4515 | 64.11 | 4 | 39.7 | 0.4 | 25.7 | 1.6 |
| 10 0 −4 | 1.4419 | 64.58 | 2 | 147.4 | 2.4 | 103.1 | 12.4 |
| 8 2 −5 | 1.4359 | 64.89 | 4 | 92.7 | 1.9 | 14.9 | 0.5 |
| 6 4 −4 | 1.4226 | 65.57 | 4 | 72.7 | 1.1 | 44.6 | 4.5 |
| 4 0 4 | 1.4166 | 65.88 | 2 | 204.7 | 4.5 | 113.2 | 14.5 |
| 6 4 1 | 1.4009 | 66.72 | 4 | 127.1 | 3.4 | 60.4 | 8.1 |
| 8 2 1 | 1.4007 | 66.73 | 4 | 78.5 | 1.3 | 48.3 | 5.2 |
| 10 2 −3 | 1.3980 | 66.87 | 4 | 147.9 | 4.6 | 71.7 | 11.4 |
| 6 0 3 | 1.3960 | 66.98 | 2 | 66.8 | 0.5 | 40.7 | 1.8 |
| 2 0 −6 | 1.3928 | 67.16 | 2 | 116.2 | 1.4 | 23.2 | 0.6 |
| 10 2 −2 | 1.3910 | 67.25 | 4 | 44.5 | 0.4 | 26.8 | 1.6 |
| 2 0 5 | 1.3777 | 67.99 | 2 | 219.9 | 4.9 | 123.7 | 16.6 |
| 4 2 −6 | 1.3652 | 68.70 | 4 | 30.3 | 0.2 | 44.8 | 4.3 |
| 8 4 −3 | 1.3649 | 68.72 | 4 | 133.3 | 3.5 | 19.8 | 0.8 |
| 10 0 −5 | 1.3579 | 69.12 | 2 | 215.5 | 4.5 | 105.9 | 11.9 |
| 6 2 −6 | 1.3555 | 69.26 | 4 | 50.8 | 0.5 | 41.5 | 3.6 |
| 8 4 −1 | 1.3546 | 69.32 | 4 | 22.9 | 0.1 | 31.6 | 2.1 |

### Limits

As a test, six supercells were drawn from the harmonic phonons' own distribution of displacements, with zero-point motion. This is the rms force that the harmonic constants miss in them, as a share of the whole, at the first of 100, 300 and 600 K where it passes 40%. The test's supercell is smaller than the phonons', and has harmonic constants of its own. A large share need not shift an element's mean frequency much.

| T (K) | All atoms of S14 | O | Co | Cu | Sr |
| --- | --- | --- | --- | --- | --- |
| 600 | 34% | 35% | 43% | 31% | 32% |

Texture, absorption, anomalous scattering and diffuse scattering are left out. The peaks' angles have no error bar, since the learned potential's relaxed structure is too far from DFT's for their lines to be compared. The neutron pattern is the nuclei's alone, with no magnetic lines. For these phonons DFT's structure of S14 was relaxed afresh in the learned potential, which changed it by 1.1% in volume and up to 0.52 Å in an atom's place. Only the thermal motion and expansion come from the result, which can differ from the search's structure too. For Co in S14 43% of the rms force isn't harmonic at 600 K, so that element's motion is rough from there. No separate long-range electric term is added to the phonons, so the splitting of longitudinal from transverse optical modes is missing at Γ and rough near it. Fluorescence from Co would raise the background at this wavelength (copper Kα₁).

## Local structure and the atoms' vibrations of polymorph S14

The phonons here are calculated in the learned interatomic potential that was used for the structure search.

Total scattering and X-ray absorption fine structure see distances between atoms, blurred by vibration. Neighbours tend to move together, so the blur is less than their separate motions would give. For two atoms joined by the unit vector d, the mean square relative displacement is σ² = d·U₁·d + d·U₂·d − 2⟨(d·u₁)(d·u₂)⟩, where U is an atom's own mean square displacement and the last term is summed over all the phonons with their phases.

### Polymorph S14

The phonons are the learned potential's, from a supercell of 3096 atoms and a mesh of 8×8×6 wave vectors. Distances are those of its static structure, with no thermal expansion.

#### Near contacts

Each row is a set of contacts that symmetry makes equal, in the first shell of its two elements. Two elements are listed if their shortest distance is within 1.25 times the larger of their nearest-neighbour distances. A shell ends at the widest gap in their distances that begins within 1.35 times the shortest. σ² is in Å². The last column is the share of the two atoms' separate motion at 300 K that their moving together removes.

| Pair | Length (Å) | In the primitive cell | σ² at 20 K | σ² at 100 K | σ² at 200 K | σ² at 300 K | σ² at 450 K | σ² at 600 K | Correlation |
| --- | --- | --- | --- | --- | --- | --- | --- | --- | --- |
| Co–O | 1.947 | 1 | 0.0029 | 0.0030 | 0.0033 | 0.0039 | 0.0050 | 0.0063 | 73% |
| Co–O | 1.948 | 2 | 0.0030 | 0.0030 | 0.0034 | 0.0040 | 0.0052 | 0.0066 | 74% |
| Co–O | 1.976 | 1 | 0.0031 | 0.0033 | 0.0038 | 0.0047 | 0.0062 | 0.0079 | 67% |
| Co–O | 2.014 | 2 | 0.0031 | 0.0033 | 0.0039 | 0.0047 | 0.0063 | 0.0081 | 65% |
| Co–O | 2.023 | 1 | 0.0033 | 0.0035 | 0.0041 | 0.0051 | 0.0069 | 0.0088 | 64% |
| Co–O | 2.025 | 1 | 0.0036 | 0.0037 | 0.0044 | 0.0055 | 0.0075 | 0.0096 | 66% |
| Co–O | 2.071 | 2 | 0.0037 | 0.0040 | 0.0050 | 0.0064 | 0.0087 | 0.0112 | 58% |
| Co–O | 2.084 | 2 | 0.0038 | 0.0041 | 0.0052 | 0.0066 | 0.0092 | 0.0118 | 50% |
| Co–O | 2.093 | 2 | 0.0044 | 0.0054 | 0.0078 | 0.0105 | 0.0150 | 0.0195 | 40% |
| Co–O | 2.114 | 2 | 0.0042 | 0.0046 | 0.0060 | 0.0079 | 0.0110 | 0.0142 | 44% |
| Co–O | 2.136 | 1 | 0.0042 | 0.0048 | 0.0066 | 0.0089 | 0.0125 | 0.0162 | 49% |
| Co–O | 2.214 | 1 | 0.0044 | 0.0053 | 0.0077 | 0.0104 | 0.0149 | 0.0194 | 37% |
| Co–O | 2.270 | 2 | 0.0057 | 0.0079 | 0.0126 | 0.0177 | 0.0258 | 0.0340 | 15% |
| Cu–O | 1.814 | 1 | 0.0022 | 0.0022 | 0.0023 | 0.0025 | 0.0031 | 0.0037 | 84% |
| Cu–O | 1.815 | 2 | 0.0023 | 0.0023 | 0.0024 | 0.0026 | 0.0032 | 0.0039 | 86% |
| Cu–O | 1.821 | 2 | 0.0022 | 0.0023 | 0.0024 | 0.0026 | 0.0032 | 0.0038 | 82% |
| Cu–O | 1.821 | 1 | 0.0022 | 0.0022 | 0.0023 | 0.0026 | 0.0031 | 0.0038 | 82% |
| Cu–O | 1.825 | 1 | 0.0023 | 0.0023 | 0.0024 | 0.0027 | 0.0033 | 0.0041 | 84% |
| Cu–O | 1.836 | 1 | 0.0023 | 0.0024 | 0.0025 | 0.0028 | 0.0034 | 0.0042 | 83% |
| Cu–O | 1.838 | 1 | 0.0023 | 0.0023 | 0.0024 | 0.0027 | 0.0033 | 0.0041 | 81% |
| Cu–O | 1.841 | 2 | 0.0023 | 0.0023 | 0.0025 | 0.0028 | 0.0034 | 0.0041 | 82% |
| Cu–O | 1.849 | 1 | 0.0025 | 0.0025 | 0.0026 | 0.0030 | 0.0037 | 0.0045 | 83% |
| Cu–O | 1.851 | 1 | 0.0024 | 0.0024 | 0.0026 | 0.0029 | 0.0036 | 0.0044 | 81% |
| Cu–O | 1.882 | 1 | 0.0026 | 0.0026 | 0.0028 | 0.0033 | 0.0041 | 0.0051 | 79% |
| Cu–O | 1.888 | 2 | 0.0027 | 0.0027 | 0.0030 | 0.0034 | 0.0044 | 0.0054 | 82% |
| Cu–O | 1.912 | 1 | 0.0027 | 0.0028 | 0.0030 | 0.0035 | 0.0045 | 0.0056 | 75% |
| Cu–O | 1.927 | 2 | 0.0028 | 0.0029 | 0.0032 | 0.0038 | 0.0049 | 0.0062 | 72% |
| Cu–O | 1.932 | 2 | 0.0029 | 0.0029 | 0.0032 | 0.0038 | 0.0050 | 0.0062 | 74% |
| Cu–O | 1.939 | 1 | 0.0029 | 0.0030 | 0.0033 | 0.0040 | 0.0052 | 0.0065 | 74% |
| Cu–O | 1.970 | 1 | 0.0030 | 0.0031 | 0.0035 | 0.0043 | 0.0056 | 0.0071 | 69% |
| Cu–O | 1.973 | 1 | 0.0031 | 0.0033 | 0.0038 | 0.0046 | 0.0061 | 0.0077 | 68% |
| Cu–O | 2.000 | 2 | 0.0032 | 0.0034 | 0.0039 | 0.0048 | 0.0065 | 0.0082 | 60% |
| Cu–O | 2.004 | 2 | 0.0033 | 0.0035 | 0.0041 | 0.0051 | 0.0068 | 0.0087 | 59% |
| Cu–O | 2.031 | 2 | 0.0035 | 0.0037 | 0.0045 | 0.0056 | 0.0076 | 0.0098 | 56% |
| Cu–O | 2.047 | 2 | 0.0038 | 0.0041 | 0.0051 | 0.0065 | 0.0089 | 0.0114 | 52% |
| Sr–O | 2.451 | 1 | 0.0034 | 0.0037 | 0.0048 | 0.0061 | 0.0084 | 0.0109 | 59% |
| Sr–O | 2.456 | 2 | 0.0039 | 0.0041 | 0.0052 | 0.0067 | 0.0093 | 0.0121 | 60% |
| Sr–O | 2.462 | 1 | 0.0035 | 0.0038 | 0.0048 | 0.0061 | 0.0084 | 0.0108 | 60% |
| Sr–O | 2.475 | 2 | 0.0036 | 0.0040 | 0.0051 | 0.0066 | 0.0092 | 0.0118 | 55% |
| Sr–O | 2.479 | 2 | 0.0039 | 0.0043 | 0.0055 | 0.0071 | 0.0099 | 0.0128 | 58% |
| Sr–O | 2.488 | 1 | 0.0035 | 0.0039 | 0.0050 | 0.0066 | 0.0091 | 0.0117 | 56% |
| Sr–O | 2.488 | 2 | 0.0040 | 0.0044 | 0.0058 | 0.0076 | 0.0106 | 0.0138 | 57% |
| Sr–O | 2.491 | 2 | 0.0035 | 0.0039 | 0.0052 | 0.0068 | 0.0094 | 0.0122 | 53% |
| Sr–O | 2.498 | 2 | 0.0041 | 0.0044 | 0.0057 | 0.0075 | 0.0104 | 0.0135 | 53% |
| Sr–O | 2.513 | 1 | 0.0037 | 0.0041 | 0.0054 | 0.0071 | 0.0099 | 0.0129 | 52% |
| Sr–O | 2.533 | 2 | 0.0041 | 0.0046 | 0.0062 | 0.0083 | 0.0116 | 0.0152 | 47% |
| Sr–O | 2.613 | 2 | 0.0046 | 0.0055 | 0.0078 | 0.0107 | 0.0152 | 0.0199 | 36% |
| Sr–O | 2.662 | 2 | 0.0050 | 0.0062 | 0.0092 | 0.0127 | 0.0183 | 0.0241 | 28% |
| Sr–O | 2.678 | 2 | 0.0054 | 0.0070 | 0.0106 | 0.0149 | 0.0216 | 0.0284 | 22% |
| Sr–Co | 3.008 | 2 | 0.0024 | 0.0029 | 0.0043 | 0.0060 | 0.0087 | 0.0115 | 55% |

Where a shell is narrow, a measurement sees its thermal σ² and the static variance of its lengths added together. By kind, and split at any gap of over 0.2 Å, these are:

| Pair | Contacts in the primitive cell | Mean length (Å) | Static variance (Å²) | Thermal σ² at 20 K (Å²) | At 300 K | Range of lengths (Å) | Range of σ² at 300 K |
| --- | --- | --- | --- | --- | --- | --- | --- |
| Co–O | 20 | 2.075 | 0.0087 | 0.0038 | 0.0077 | 1.947 to 2.270 | 0.0039 to 0.0177 |
| Cu–O | 32 | 1.910 | 0.0062 | 0.0028 | 0.0038 | 1.814 to 2.047 | 0.0025 to 0.0065 |
| Sr–O | 24 | 2.527 | 0.0057 | 0.0041 | 0.0085 | 2.451 to 2.678 | 0.0061 to 0.0149 |
| Sr–Co | 2 | 3.008 | 0.0000 | 0.0024 | 0.0060 | 3.008 to 3.008 | 0.0060 to 0.0060 |

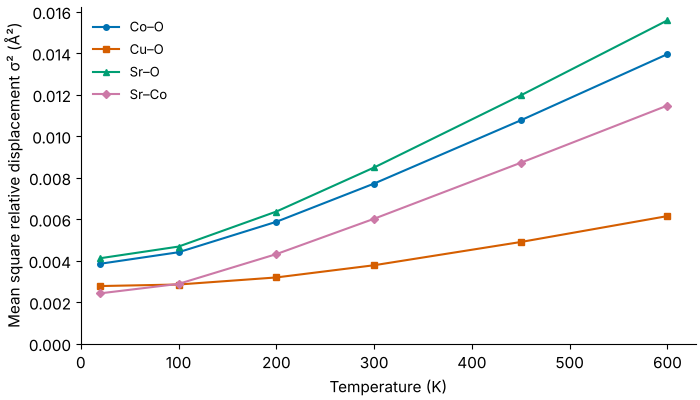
The mean σ² of each kind of near contact in S14. A stiff bond has a small value that rises slowly.

#### Pair distribution

Every pair within 13.5 Å adds a Gaussian of variance σ² at its distance. With ρᵢⱼ(r) the pairs of two elements per Å and per atom, each counted from both of its atoms, ρ the atoms per Å³ and w an element's weight, G(r) = Σ wᵢ·wⱼ·ρᵢⱼ(r)/(⟨w⟩²·r) − 4πr·ρ. Here ρ = 1/13.211. For X-rays w is taken as the atomic number, and for neutrons it is the natural element's scattering length in pymatgen's table. At 300 K, in 1/Å²:

| r (Å) | X-rays | neutrons |
| --- | --- | --- |
| 1.20 | −1.14 | −1.14 |
| 1.30 | −1.24 | −1.24 |
| 1.40 | −1.33 | −1.33 |
| 1.50 | −1.43 | −1.43 |
| 1.60 | −1.52 | −1.52 |
| 1.70 | −1.52 | −1.42 |
| 1.80 | −0.04 | 1.75 |
| 1.90 | 0.45 | 2.37 |
| 2.00 | 0.19 | 1.20 |
| 2.10 | −0.82 | −0.61 |
| 2.20 | −1.66 | −1.72 |
| 2.30 | −1.89 | −1.87 |
| 2.40 | −1.32 | −0.92 |
| 2.50 | −0.72 | −0.03 |
| 2.60 | −0.58 | −0.12 |
| 2.70 | 0.64 | 0.58 |
| 2.80 | 1.71 | 0.90 |
| 2.90 | 2.47 | 1.16 |
| 3.00 | 3.35 | 1.48 |
| 3.10 | 2.29 | 0.65 |
| 3.20 | 0.09 | −0.41 |
| 3.30 | −0.47 | −0.36 |
| 3.40 | −0.22 | 0.17 |
| 3.50 | −0.39 | 0.17 |
| 3.60 | −0.41 | −0.06 |
| 3.70 | 0.05 | −0.24 |
| 3.80 | 0.28 | −0.68 |
| 3.90 | 0.48 | −0.54 |
| 4.00 | 0.76 | 0.04 |
| 4.10 | 0.18 | 0.09 |
| 4.20 | −1.10 | −0.54 |
| 4.30 | −1.56 | −0.66 |
| 4.40 | −0.99 | 0.21 |
| 4.50 | −0.48 | 1.16 |
| 4.60 | −0.54 | 1.25 |
| 4.70 | −0.72 | 0.78 |
| 4.80 | −0.45 | 0.52 |
| 4.90 | 0.53 | 0.85 |
| 5.00 | 1.47 | 1.02 |
| 5.10 | 1.71 | 0.37 |
| 5.20 | 1.30 | −0.55 |
| 5.30 | 0.15 | −1.40 |
| 5.40 | −0.94 | −1.81 |
| 5.50 | −0.87 | −1.39 |
| 5.60 | −0.46 | −0.93 |
| 5.70 | −0.76 | −1.23 |
| 5.80 | −1.23 | −1.60 |
| 5.90 | −1.19 | −1.33 |
| 6.00 | −0.79 | −0.61 |
| 6.10 | −0.42 | 0.29 |
| 6.20 | −0.11 | 1.06 |
| 6.30 | 0.30 | 1.42 |
| 6.40 | 0.74 | 1.38 |
| 6.50 | 1.05 | 1.05 |
| 6.60 | 1.40 | 0.84 |
| 6.70 | 1.98 | 1.20 |
| 6.80 | 2.27 | 1.65 |
| 6.90 | 1.62 | 1.46 |
| 7.00 | 0.35 | 0.61 |
| 7.10 | −0.91 | −0.49 |
| 7.20 | −1.67 | −1.34 |
| 7.30 | −1.75 | −1.51 |
| 7.40 | −1.35 | −1.05 |
| 7.50 | −0.85 | −0.36 |
| 7.60 | −0.51 | 0.16 |
| 7.70 | −0.18 | 0.31 |
| 7.80 | 0.24 | 0.19 |
| 7.90 | 0.63 | 0.03 |
| 8.00 | 0.54 | −0.30 |

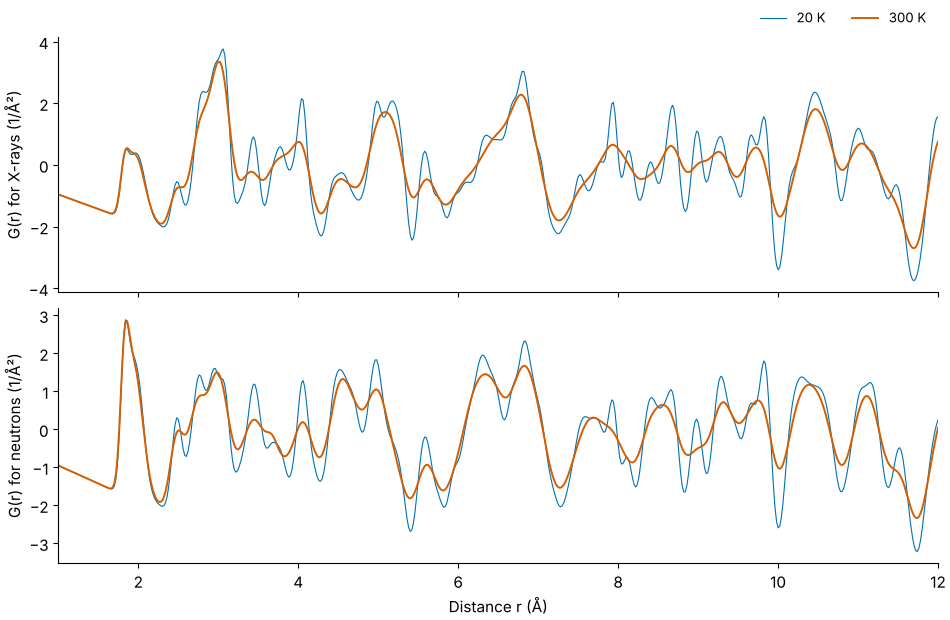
The reduced pair distribution function of S14 at 20 and 300 K, weighted for X-rays and for neutrons. The peaks' widths come from harmonic vibration alone, with no instrument's blur.

#### Kinetic energies and isotopes

An atom's kinetic energy K is half of its share of every mode's energy, and its mean force constant is its mass times its mean square angular frequency. K exceeds the classical 3kT/2 by an amount that, when hot, goes as the force constant over the mass, so among one element's sites the stiffest draws the heavy isotopes most. Modes too soft to count elsewhere are given their classical energy here. For a nominal isotope one unit heavier than the element's mean mass m, whether or not it has one, ln β = (K/kT − 3/2)/(m + 1), to first order in the mass. For the first site below at 300 K that is (52.036/25.852 − 1.5)/(16.00 + 1) = 30.17×10⁻³. Between two phases at equilibrium the difference of their 1000 ln β is the vibrational part of the fractionation, per thousand. In the heaviest elements the nucleus's size matters more.

| Element | Atoms | Nearest neighbour (Å) | K at 20 K (meV) | K at 300 K | K at 600 K | Force constant (N/m) | 1000 ln β at 300 K | At 600 K |
| --- | --- | --- | --- | --- | --- | --- | --- | --- |
| O | 1 | 1.836 | 38.753 | 52.036 | 84.639 | 184 | 30.17 | 8.06 |
| O | 2 | 1.815 | 38.704 | 52.024 | 84.632 | 184 | 30.14 | 8.05 |
| O | 2 | 1.888 | 40.129 | 52.597 | 84.907 | 191 | 31.44 | 8.36 |
| O | 1 | 1.849 | 42.368 | 54.244 | 85.858 | 216 | 35.19 | 9.45 |
| O | 2 | 1.821 | 38.925 | 52.351 | 84.840 | 190 | 30.89 | 8.29 |
| O | 1 | 1.814 | 37.867 | 51.918 | 84.620 | 184 | 29.90 | 8.04 |
| O | 2 | 1.841 | 41.176 | 53.284 | 85.310 | 202 | 33.01 | 8.82 |
| O | 1 | 1.851 | 41.792 | 53.613 | 85.483 | 206 | 33.76 | 9.02 |
| O | 1 | 1.825 | 38.823 | 52.104 | 84.676 | 185 | 30.32 | 8.10 |
| O | 1 | 1.882 | 38.269 | 51.514 | 84.322 | 175 | 28.98 | 7.70 |
| O | 1 | 1.821 | 39.201 | 52.308 | 84.803 | 189 | 30.79 | 8.25 |
| O | 1 | 1.838 | 40.390 | 52.865 | 85.090 | 196 | 32.06 | 8.57 |
| Co | 1 | 1.947 | 16.495 | 41.703 | 79.063 | 142 | 1.89 | 0.49 |
| Co | 2 | 1.948 | 17.293 | 41.909 | 79.167 | 152 | 2.02 | 0.52 |
| Co | 1 | 1.976 | 18.404 | 42.173 | 79.298 | 164 | 2.19 | 0.56 |
| Cu | 1 | 1.821 | 16.307 | 42.332 | 79.453 | 196 | 2.13 | 0.57 |
| Cu | 2 | 1.821 | 16.302 | 42.348 | 79.461 | 197 | 2.14 | 0.57 |
| Cu | 1 | 1.836 | 15.537 | 42.086 | 79.314 | 181 | 1.98 | 0.53 |
| Cu | 2 | 1.815 | 15.170 | 41.978 | 79.255 | 175 | 1.92 | 0.51 |
| Cu | 2 | 1.927 | 19.192 | 42.696 | 79.586 | 207 | 2.35 | 0.61 |
| Cu | 1 | 1.912 | 19.258 | 42.720 | 79.599 | 208 | 2.36 | 0.61 |
| Cu | 1 | 1.814 | 16.033 | 42.293 | 79.433 | 194 | 2.11 | 0.56 |
| Cu | 1 | 1.825 | 15.293 | 41.929 | 79.226 | 172 | 1.89 | 0.50 |
| Cu | 1 | 1.939 | 19.481 | 42.754 | 79.611 | 210 | 2.38 | 0.62 |
| Sr | 1 | 2.456 | 13.671 | 40.634 | 78.497 | 131 | 0.81 | 0.21 |
| Sr | 2 | 2.475 | 13.643 | 40.629 | 78.495 | 131 | 0.81 | 0.20 |
| Sr | 1 | 2.451 | 13.499 | 40.607 | 78.484 | 130 | 0.80 | 0.20 |

### Limits

As a test, six supercells were drawn from the harmonic phonons' own distribution of displacements, with zero-point motion. This is the rms force that the harmonic constants miss in them, as a share of the whole, at the first of 100, 300 and 600 K where it passes 40%. The test's supercell is smaller than the phonons', and has harmonic constants of its own. A large share need not shift an element's mean frequency much.

| T (K) | All atoms of S14 | O | Co | Cu | Sr |
| --- | --- | --- | --- | --- | --- |
| 600 | 34% | 35% | 43% | 31% | 32% |

The motion is harmonic, so the peaks are symmetric. These values have no error bar of their own. For these phonons DFT's structure of S14 was relaxed afresh in the learned potential, which changed it by 1.1% in volume and up to 0.52 Å in an atom's place. The phonons are those of the result, which can differ from the search's structure too. The potential has no spins, so magnetic order, its heat capacity and its coupling to the lattice are left out. For Co in S14 43% of the rms force isn't harmonic at 600 K, so that element's motion is rough from there. No separate long-range electric term is added to the phonons, so the splitting of longitudinal from transverse optical modes is missing at Γ and rough near it.
